# Simulated properties of TiMn2Se4O2, polymorph S11

The nominal charges in TiMn2Se4O2 are Ti +4, Mn +4, Se -2 and O -2. A structure search gave the polymorphs and their orderings their names. “The learned potential” is the interatomic potential of that search. Our DFT code, like VASP, is a plane-wave DFT code. r²SCAN+EpsX is a hybrid whose share of exact exchange is set by the crystal's calculated ε∞. These logs supplement a report on the compound, whose other calculations supply the inputs that aren't derived here.

S11, an ordered state, as relaxed in r²SCAN+rVV10 with no U, in fractional coordinates:
P1; a 5.302, b 6.941, c 9.807, α 76.9, β 82.2, γ 89.7
Ti 0.274 0.508 0.535
Ti 0.760 0.628 0.584
Mn 0.067 0.688 0.858
Mn 0.617 0.128 0.745
Mn 0.465 0.017 0.376
Mn 0.970 0.450 0.259
Se 0.098 0.117 0.650
Se 0.022 0.818 0.100
Se 0.571 0.757 0.813
Se 0.467 0.390 0.303
Se 0.590 0.904 0.133
Se 0.053 0.320 0.015
Se 0.631 0.245 0.985
Se 0.962 0.017 0.452
O 0.055 0.581 0.680
O 0.979 0.554 0.440
O 0.481 0.734 0.481
O 0.554 0.403 0.641
Ti has 5 Se/O at 1.85–2.68 Å; Mn has 4 or 5 Se/O at 2.00–2.84 Å; Ti–Ti contacts of 2.85–2.86 Å; Se–Se contacts of 2.36–2.48 Å.
By those neighbours, the Ti polyhedra share edges with one another and form chains; the Mn polyhedra share corners and edges with one another and form chains. All the bonds between cations and anions together form a three-dimensional network.

A calculation below may use another cell or other axes, or relax the structure again.

## Magnetism of TiMn2Se4O2, polymorph S11

These runs look for the magnetic ground state. They fix a Hubbard U, try several fillings of the open shells, and go on to compare spin orders where there are any to compare.

Starting structure, polymorph S11, as r²SCAN+rVV10 relaxed it
atoms  volume (Å³ an atom)
18     19.345

Our DFT code, linear response in r²SCAN+U, polymorph S11, in a first state, with U in = Mn 4.0 eV, cell repeated 2×1×1
Crystal: 36 atoms, lattice volume = 696.412 Å³
Mn (atom 6 and its equivalents): n₀ = 5.1945, χ₀ = -0.0617 eV⁻¹, χ = -0.0509 eV⁻¹, U = 3.452 eV
Mn (atom 7 and its equivalents): n₀ = 5.2003, χ₀ = -0.0689 eV⁻¹, χ = -0.0551 eV⁻¹, U = 3.637 eV
Mn (atom 8 and its equivalents): n₀ = 5.1994, χ₀ = -0.0678 eV⁻¹, χ = -0.0543 eV⁻¹, U = 3.663 eV
Mn (atom 9 and its equivalents): n₀ = 5.1949, χ₀ = -0.0615 eV⁻¹, χ = -0.0508 eV⁻¹, U = 3.431 eV

Our DFT code, linear response in r²SCAN+U, polymorph S11, in the lowest state of the search below, with U in = Mn 3.55 eV, cell repeated 2×1×1
Crystal: 36 atoms, lattice volume = 696.412 Å³
Mn (atom 6 and its equivalents): n₀ = 5.2032, χ₀ = -0.0664 eV⁻¹, χ = -0.0538 eV⁻¹, U = 3.523 eV
Mn (atom 7 and its equivalents): n₀ = 5.2095, χ₀ = -0.0743 eV⁻¹, χ = -0.0583 eV⁻¹, U = 3.696 eV
Mn (atom 8 and its equivalents): n₀ = 5.2083, χ₀ = -0.0731 eV⁻¹, χ = -0.0574 eV⁻¹, U = 3.727 eV
Mn (atom 9 and its equivalents): n₀ = 5.2036, χ₀ = -0.0661 eV⁻¹, χ = -0.0537 eV⁻¹, U = 3.501 eV

U by element, polymorph S11. The U used comes from the state before the last search, as the mean over that element's sites, and the last column is how far it moves when recalculated in that search's lowest state
element  U used (eV)  from             change (eV)
Mn       3.55         linear response  0.06

Occupation-matrix control in r²SCAN+U, polymorph S11, Mn with 3 electrons: 12 of 12 starts converged, and the lowest 10 end within 1 meV an ion of each other
above lowest (eV an ion)  gap (eV)  moments (μB)
0.0000                    0.99      Mn |m| 4.01 to 4.11

Our DFT code, U-ramping in r²SCAN+U, polymorph S11 (some columns)
ramp step   1: up U = 0.0000 eV  F+E_penalty+E_count = -66738.48079080 eV  (n_scf = 24, accepted)
ramp step   2: up U = 0.2500 eV  F+E_penalty+E_count = -66738.28906155 eV  (n_scf = 12, accepted)
ramp step   3: up U = 0.5000 eV  F+E_penalty+E_count = -66738.10287879 eV  (n_scf = 12, accepted)
ramp step   4: up U = 1.0000 eV  F+E_penalty+E_count = -66737.74621904 eV  (n_scf = 12, accepted)
ramp step   5: up U = 1.5000 eV  F+E_penalty+E_count = -66737.40909916 eV  (n_scf = 12, accepted)
ramp step   6: up U = 2.2500 eV  F+E_penalty+E_count = -66736.93682963 eV  (n_scf = 12, accepted)
ramp step   7: up U = 3.0000 eV  F+E_penalty+E_count = -66736.50084632 eV  (n_scf = 12, accepted)
ramp step   8: up U = 3.5500 eV  F+E_penalty+E_count = -66736.20203183 eV  (n_scf = 12, accepted)

The routes to the ground state at that U, polymorph S11. Each is named for its start, which the run is free to leave. The fillings tried have the nominal charge's count of electrons, or one within an electron of it. Where none of them beat the state that the search began with, an element's lowest filling is that state's
route                          E (eV)        gap (eV)  moments (μB)
lowest of all                  -66736.24163  1.256     Mn -4.10,+4.00,-4.02,+4.10
each element's lowest filling  -66736.20203  0.99      Mn +4.10,+4.01,+4.03,+4.11
Our code's search              -66736.24163  1.256     Mn -4.10,+4.00,-4.02,+4.10
U-ramping                      -66736.20203  0.99      Mn +4.10,+4.01,+4.03,+4.11

The state that goes on, after relaxation of the cell and atoms in r²SCAN+U+D4, polymorph S11
state      atoms  volume (Å³ an atom)  space group  E (eV)        gap (eV)  moments (μB)
filling 1  18     19.942               P1           -66738.42802  1.212     Mn +4.18,+4.10,+4.12,+4.18

The primitive cell to which the supercells and wavevectors below refer, and its spins, polymorph S11
a =   5.2669  -0.0213  -0.0083  (Å; length 5.267)
b =  -0.0117   7.0564  -0.0225  (Å; length 7.056)
c =   1.2762   2.1841   9.6496  (Å; length 9.976)
element  fractional position   moment (μB)
Mn       0.0683 0.6834 0.8600  +4.18
Mn       0.6076 0.1290 0.7448  +4.10
Mn       0.4705 0.0152 0.3741  +4.12
Mn       0.9712 0.4596 0.2554  +4.18

Collinear spin orders in r²SCAN+U, polymorph S11: the lowest 14 of 50, each against parallel spins in its own supercell (rows of the matrix on the primitive cell)
supercell    spins         above parallel (meV a primitive cell)  gap (eV)
100/010/002  ududdudu      -33.631                                0.79
200/010/001  uuuddddu      -32.610                                0.98
101/010/002  udduduud      -32.496                                0.94
101/011/002  udduduud      -30.739                                0.94
101/010/002  uuuudddd      -30.422                                0.94
100/010/001  udud          -30.270                                0.82
100/011/002  uududdud      -30.132                                0.81
110/020/001  udduduud      -29.633                                1.00
101/011/002  uuuddddu      -29.051                                0.97
101/011/002  uuuudddd      -29.027                                0.97
100/010/001  uudu          -28.697                                0.75
200/010/001  udduduud      -28.661                                0.97
300/010/001  uuudduduuddu  -28.505                                0.87
101/011/002  udddduuu      -28.365                                0.96

The order that is called the lowest from here on, polymorph S11
ududdudu in 100/010/002
By total energy a primitive cell, a run in another supercell lies below it, because the two supercells' parallel starts differ by more than its lead over that run. That can come from their k-meshes, or from a parallel start trapped in a higher state, which would flatter its supercell's orders, so this order may not be the lowest.

Heisenberg fit, E = −Σ J s·s′ over pairs of unit spins within 7.0 Å, polymorph S11: 50 orders, rms energy 22.928 meV, rms miss of an order that is left out 2.037 meV
pair   distance (Å)  pairs a cell  J (meV)  error (meV)
Mn–Mn  3.89–3.89     1             0.112    0.210
Mn–Mn  3.96–3.96     1             -1.886   0.208
Mn–Mn  4.04–4.04     1             -1.191   0.213
Mn–Mn  4.10–4.10     2             -0.953   0.141
Mn–Mn  4.17–4.17     1             -0.926   0.211
Mn–Mn  5.00–5.01     2             -0.129   0.150
Mn–Mn  5.06–5.06     1             -0.014   0.215
Mn–Mn  5.09–5.09     2             -0.162   0.146
Mn–Mn  5.13–5.13     1             -0.240   0.216
Mn–Mn  5.27–5.27     4             -0.604   0.052
Mn–Mn  5.66–5.66     1             -7.439   0.207
Mn–Mn  6.10–6.10     1             -0.379   0.211
Mn–Mn  6.16–6.16     1             -0.177   0.212
Mn–Mn  6.31–6.31     1             -0.033   0.215
Mn–Mn  6.52–6.54     2             -0.423   0.166
Mn–Mn  6.55–6.55     2             -0.355   0.164
Mn–Mn  6.60–6.62     2             -0.178   0.138
Mn–Mn  6.63–6.64     4             -0.106   0.104
Mn–Mn  6.68–6.68     1             -0.248   0.208
Mn–Mn  6.74–6.74     1             0.112    0.200

Our DFT code, HSE06, polymorph S11, the lowest order, run in supercell 100/010/002
Crystal: 36 atoms, lattice volume = 717.928 Å³
Magnetization: 0.0000 μB (236.0000 up, 236.0000 down)
Absolute magnetization: 39.3758 μB (∫|ρ↑−ρ↓|, with the PAW one-centre terms)
E sigma→0 (E₀):  -133276.019442 eV

Our DFT code, HSE06, polymorph S11, a rival (udud in 100/010/001), run in supercell 100/010/002
Crystal: 36 atoms, lattice volume = 717.928 Å³
Magnetization: 0.0000 μB (236.0000 up, 236.0000 down)
Absolute magnetization: 39.3190 μB (∫|ρ↑−ρ↓|, with the PAW one-centre terms)
E sigma→0 (E₀):  -133276.019623 eV

Classical Monte Carlo on the fitted couplings, without anisotropy, polymorph S11. The order parameter m is the root of the spins' share in their strongest wavevector, and the other columns are the largest cell's. χ is from the net moment's mean square with nothing subtracted, so in a cell with a net moment it grows with the cell
T (K)  m, 384 spins  m, 960 spins  m, 4480 spins  C (k_B a spin)  χ (μB/T a spin)  net moment / saturation  wavevector
1.7    0.808         0.859         0.807          1.00            0.117            0.003                    0.214 0.9 0.75
2.1    0.792         0.835         0.816          0.97            0.102            0.003                    0.214 0.9 0.75
2.79   0.776         0.793         0.788          1.01            0.0938           0.004                    0.214 0.9 0.75
3.7    0.714         0.724         0.735          1.44            0.0904           0.004                    0.214 0.9 0.75
4.91   0.559         0.546         0.566          1.44            0.102            0.005                    0.214 0.9 0.75
6.07   0.373         0.247         0.153          0.94            0.0923           0.005                    0.214 0.9 0.75
8.05   0.256         0.173         0.094          0.85            0.099            0.006                    0.143 0 0.75
10     0.230         0.157         0.082          0.69            0.0919           0.007                    0.214 0.9 0.75
13.2   0.212         0.144         0.074          0.51            0.0789           0.007                    0.143 0 0.75

Peaks in that Monte Carlo, polymorph S11
spins  peak of m's variance (K)  maximum of smoothed C (K)  its height (k_B a spin)
384    5.72                      5                          1.49
960    5.26                      5                          1.72
4480   5.62                      5.27                       1.57
peak of m's variance for 8 sets of couplings drawn from the fit's errors, each cooled through half as many temperatures, 384 spins (K): 6.92, 5.74, 7.22, 8.34, 6.97, 8.3, 4.85, 4.21
their standard deviation (K): 1.51
m at the lowest temperature (1.11 K), from the smallest cell to the largest: 0.820, 0.851, 0.812
the largest cell's strongest wavevector at the 25 temperatures below the peak: 0.214 0.9 0.75 at 25
its highest m there: 0.825

The lowest order after its own relaxation in r²SCAN+U+D4, polymorph S11. A supercell has its own k-mesh, so this energy doesn't compare with the primitive cell's
state         atoms  volume (Å³ an atom)  space group  E (eV)         gap (eV)  moments (μB)
lowest order  36     19.873               P1           -133476.91798  1.501     Mn +4.17,-4.09,+4.10,-4.18,-4.17,+4.09,-4.10,+4.18



Our DFT code, the lowest of the runs with spin–orbit coupling, polymorph S11. Fully relativistic potentials give this energy a zero of its own
Magnetization: |M| = 0.0000 μB,  M = (+0.0000, +0.0000, +0.0000) μB
E sigma→0 (E₀):  -133407.963340 eV
--- Hubbard shell moments (per corrected site; Tr N in electrons; μ in μ_B) ---
  shell 0 (Mn): Tr N=5.1943  μ_S=(+0.8275, +2.2997, +4.0734)  μ_L=(+0.0009, +0.0020, +0.0031)  μ=(+0.8284, +2.3017, +4.0764)
  shell 1 (Mn): Tr N=5.2041  μ_S=(-0.8221, -2.2847, -4.0471)  μ_L=(-0.0010, -0.0021, -0.0044)  μ=(-0.8231, -2.2868, -4.0515)
  shell 2 (Mn): Tr N=5.2039  μ_S=(+0.8224, +2.2855, +4.0485)  μ_L=(+0.0009, +0.0022, +0.0047)  μ=(+0.8233, +2.2878, +4.0532)
  shell 3 (Mn): Tr N=5.1938  μ_S=(-0.8277, -2.3002, -4.0743)  μ_L=(-0.0006, -0.0020, -0.0030)  μ=(-0.8284, -2.3022, -4.0773)
  shell 4 (Mn): Tr N=5.1943  μ_S=(-0.8275, -2.2997, -4.0734)  μ_L=(-0.0009, -0.0020, -0.0031)  μ=(-0.8284, -2.3017, -4.0764)
  (the other shells' lines are left out)

Our DFT code, high-frequency dielectric tensor by linear response in HSE06, polymorph S11, and the hybrid's share of exact exchange
  8.491    0.166   -0.271
  0.166    6.408   -0.047
 -0.271   -0.047    5.895
3 / trace = 3 / 20.794 = 0.144
Our DFT code warned that the k-mesh looks too coarse for this response.

### Limits

An order is the lowest only among the collinear ones that were tried, and on the one state of the open shells that they started from. Any temperature is for classical spins with fitted couplings. For an open f shell that isn't half filled, those leave out the shell's large anisotropy, and the temperature is no prediction.

## Thermal expansion and heat capacity of polymorph S11

The phonons here are calculated in the learned interatomic potential that was used for the structure search.

A harmonic crystal doesn't expand. A real one does because its frequencies change with strain, so that straining it can lower the phonons' free energy at the cost of some elastic energy. Two routes are taken. The first expands to first order about the static structure, which gives every direction. The second finds the least of the free energy over several volumes, which also gives the bulk modulus against temperature, but it keeps the static shape of the cell at each volume. Neither includes the change of frequency that the phonons' own amplitudes bring.

### Polymorph S11

The structure (P1, 18 atoms) was taken from DFT and relaxed again in the learned potential, since phonons need a structure at rest in the forces that are used. Its volume went from 19.345 to 19.417 Å³ per atom, a change of 0.4%, and the furthest that an atom moved within the cell was 0.061 Å. The conventional cell is then a = 5.321, b = 6.929 and c = 9.826 Å, with α = 77.1°, β = 82.0° and γ = 90.0°.

The force constants come from moving each of the 18 atoms of the primitive cell by ±0.02 Å along three axes, in a supercell of 2124 atoms whose shortest repeat is 36.6 Å. On a mesh of 12×10×8 wave vectors, which avoids Γ, the frequencies reach 21.14 THz and average 6.74 THz. The lowest is 0.23 THz, so none is imaginary.

The mesh's modes are spread as follows, per atom of the crystal. Each mode is divided among the elements by their shares of its kinetic energy.

| Frequency (THz) | All | O | Ti | Mn | Se |
| --- | --- | --- | --- | --- | --- |
| 0.00 to 0.70 | 0.0087 | 0.0005 | 0.0008 | 0.0019 | 0.0055 |
| 0.70 to 1.41 | 0.1257 | 0.0037 | 0.0059 | 0.0277 | 0.0884 |
| 1.41 to 2.11 | 0.2462 | 0.0056 | 0.0088 | 0.0697 | 0.1620 |
| 2.11 to 2.82 | 0.2925 | 0.0064 | 0.0115 | 0.0939 | 0.1807 |
| 2.82 to 3.52 | 0.2642 | 0.0077 | 0.0199 | 0.0641 | 0.1726 |
| 3.52 to 4.23 | 0.1934 | 0.0047 | 0.0138 | 0.0514 | 0.1235 |
| 4.23 to 4.93 | 0.2089 | 0.0170 | 0.0143 | 0.0711 | 0.1064 |
| 4.93 to 5.64 | 0.3536 | 0.0293 | 0.0303 | 0.1110 | 0.1830 |
| 5.64 to 6.34 | 0.1969 | 0.0376 | 0.0308 | 0.0688 | 0.0596 |
| 6.34 to 7.05 | 0.1399 | 0.0270 | 0.0154 | 0.0293 | 0.0682 |
| 7.05 to 7.75 | 0.0627 | 0.0188 | 0.0089 | 0.0238 | 0.0113 |
| 7.75 to 8.46 | 0.2406 | 0.0398 | 0.0135 | 0.0215 | 0.1659 |
| 8.46 to 9.16 | 0.0487 | 0.0188 | 0.0172 | 0.0108 | 0.0020 |
| 9.16 to 9.86 | 0.0795 | 0.0407 | 0.0242 | 0.0129 | 0.0017 |
| 9.86 to 10.57 | 0.0292 | 0.0139 | 0.0122 | 0.0026 | 0.0004 |
| 10.57 to 11.27 | 0.0216 | 0.0120 | 0.0084 | 0.0010 | 0.0003 |
| 11.27 to 11.98 | 0.0200 | 0.0092 | 0.0097 | 0.0010 | 0.0002 |
| 11.98 to 12.68 | 0.0356 | 0.0227 | 0.0119 | 0.0007 | 0.0002 |
| 12.68 to 13.39 | 0.0437 | 0.0364 | 0.0068 | 0.0004 | 0.0002 |
| 13.39 to 14.09 | 0.0530 | 0.0420 | 0.0104 | 0.0005 | 0.0002 |
| 14.09 to 14.80 | 0.0199 | 0.0143 | 0.0052 | 0.0003 | 0.0001 |
| 14.80 to 15.50 | 0.0155 | 0.0092 | 0.0059 | 0.0003 | 0.0001 |
| 15.50 to 16.21 | 0.0072 | 0.0047 | 0.0023 | 0.0001 | 0.0001 |
| 16.21 to 16.91 | 0.0110 | 0.0074 | 0.0034 | 0.0001 | 0.0001 |
| 16.91 to 17.62 | 0.0316 | 0.0263 | 0.0050 | 0.0002 | 0.0001 |
| 17.62 to 18.32 | 0.0527 | 0.0389 | 0.0133 | 0.0003 | 0.0002 |
| 18.32 to 19.02 | 0.0282 | 0.0216 | 0.0065 | 0.0001 | 0.0001 |
| 19.02 to 19.73 | 0.0324 | 0.0259 | 0.0063 | 0.0001 | 0.0001 |
| 19.73 to 20.43 | 0.0256 | 0.0211 | 0.0043 | 0.0001 | 0.0000 |
| 20.43 to 21.14 | 0.1111 | 0.1034 | 0.0067 | 0.0009 | 0.0001 |

#### Heat capacity and entropy

With x = hν/kT, a mode adds k·x²eˣ/(eˣ − 1)² to the heat capacity, k[x/(eˣ − 1) − ln(1 − e⁻ˣ)] to the entropy, and hν/2 + kT ln(1 − e⁻ˣ) to the free energy. These are averaged over the mesh, and given per atom. The mean square frequency is 72.16 THz², which corresponds to a Debye temperature of (h/k)·√(5⟨ν²⟩/3) = 526 K.

| T (K) | Free energy (meV) | Energy (meV) | Entropy (k) | Cv (k) | Cv (J/(g K)) |
| --- | --- | --- | --- | --- | --- |
| 0 | 41.79 | 41.79 | 0.0000 | 0.0000 | 0.0000 |
| 30 | 41.65 | 42.13 | 0.1826 | 0.4029 | 0.0596 |
| 40 | 41.43 | 42.57 | 0.3301 | 0.6328 | 0.0937 |
| 50 | 41.08 | 43.21 | 0.4953 | 0.8537 | 0.1264 |
| 75 | 39.54 | 45.58 | 0.9347 | 1.3234 | 0.1959 |
| 100 | 37.06 | 48.82 | 1.3653 | 1.6682 | 0.2469 |
| 125 | 33.68 | 52.70 | 1.7659 | 1.9189 | 0.2840 |
| 150 | 29.48 | 57.05 | 2.1331 | 2.1064 | 0.3117 |
| 200 | 18.86 | 66.73 | 2.7775 | 2.3656 | 0.3501 |
| 250 | 5.68 | 77.30 | 3.3245 | 2.5321 | 0.3747 |
| 300 | −9.69 | 88.47 | 3.7967 | 2.6441 | 0.3913 |
| 350 | −26.95 | 100.04 | 4.2105 | 2.7222 | 0.4029 |
| 400 | −45.90 | 111.89 | 4.5779 | 2.7781 | 0.4111 |
| 450 | −66.35 | 123.96 | 4.9076 | 2.8192 | 0.4172 |
| 500 | −88.15 | 136.17 | 5.2063 | 2.8502 | 0.4218 |
| 600 | −135.33 | 160.93 | 5.7300 | 2.8928 | 0.4281 |
| 700 | −186.69 | 185.99 | 6.1781 | 2.9197 | 0.4321 |
| 800 | −241.65 | 211.23 | 6.5692 | 2.9378 | 0.4348 |
| 900 | −299.78 | 236.60 | 6.9160 | 2.9504 | 0.4366 |
| 1000 | −360.74 | 262.07 | 7.2274 | 2.9596 | 0.4380 |

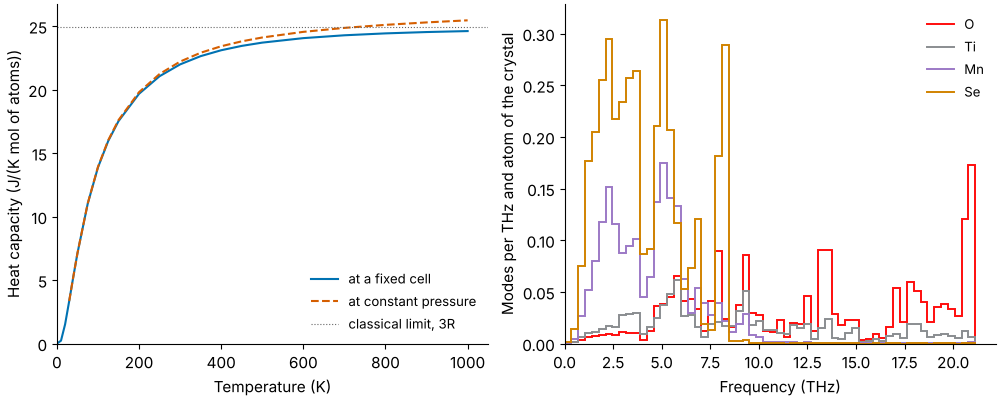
The lattice's heat capacity in S11 (left), and the density of the phonons from which it comes, divided among the elements by their shares of each mode's kinetic energy (right).

#### Stiffness

The cell was strained by ±0.6% in each of the six Voigt directions, with shears as engineering strains, and its atoms were relaxed each time. x, y and z are the Cartesian axes in which the conventional cell's unit vectors are a = (1.000, −0.001, 0.003), b = (0.001, 1.000, 0.001), c = (0.136, 0.223, 0.965). Stresses are in GPa, and positive in tension.

| Strain | xx | yy | zz | yz | xz | xy | Energy (meV/atom) | Largest shift (Å) |
| --- | --- | --- | --- | --- | --- | --- | --- | --- |
| +xx | 0.721 | 0.269 | 0.204 | −0.020 | −0.012 | −0.021 | 0.267 | 0.014 |
| −xx | −0.782 | −0.288 | −0.213 | 0.020 | 0.011 | 0.017 | 0.282 | 0.013 |
| +yy | 0.279 | 0.453 | 0.164 | 0.004 | 0.012 | 0.046 | 0.166 | 0.016 |
| −yy | −0.285 | −0.473 | −0.173 | 0.002 | −0.012 | −0.048 | 0.171 | 0.016 |
| +zz | 0.205 | 0.165 | 0.417 | 0.051 | 0.009 | 0.014 | 0.152 | 0.012 |
| −zz | −0.212 | −0.171 | −0.428 | −0.053 | −0.011 | −0.016 | 0.155 | 0.013 |
| +yz | −0.020 | 0.000 | 0.051 | 0.126 | −0.002 | −0.004 | 0.046 | 0.013 |
| −yz | 0.018 | −0.002 | −0.053 | −0.128 | 0.002 | 0.003 | 0.047 | 0.013 |
| +xz | −0.009 | 0.012 | 0.010 | −0.002 | 0.081 | −0.006 | 0.029 | 0.009 |
| −xz | 0.010 | −0.012 | −0.010 | 0.002 | −0.080 | 0.007 | 0.029 | 0.009 |
| +xy | −0.020 | 0.046 | 0.015 | −0.003 | −0.007 | 0.141 | 0.052 | 0.010 |
| −xy | 0.015 | −0.047 | −0.015 | 0.003 | 0.007 | −0.143 | 0.052 | 0.010 |

Each column of the stiffness is the difference between two such stresses over 0.012. So C₁₁ = (0.721 − (−0.782))/0.012 = 125.3 GPa. Making the matrix symmetric and giving it the relaxed structure's symmetry changes no entry by more than 0.3 GPa.

| C (GPa) | xx | yy | zz | yz | xz | xy |
| --- | --- | --- | --- | --- | --- | --- |
| xx | 125.3 | 46.7 | 34.7 | −3.3 | −1.8 | −3.0 |
| yy | 46.7 | 77.2 | 28.0 | 0.1 | 2.0 | 7.8 |
| zz | 34.7 | 28.0 | 70.4 | 8.7 | 1.7 | 2.5 |
| yz | −3.3 | 0.1 | 8.7 | 21.2 | −0.3 | −0.5 |
| xz | −1.8 | 2.0 | 1.7 | −0.3 | 13.4 | −1.0 |
| xy | −3.0 | 7.8 | 2.5 | −0.5 | −1.0 | 23.7 |

Its least eigenvalue is 12.7 GPa, so it resists every strain. Its inverse is the compliance S, and one over the sum of S's upper left nine entries is the static bulk modulus under even pressure, 47.8 GPa.

#### Grüneisen parameters

The force constants were calculated again in each of the twelve strained cells. A mode with eigenvector e and angular frequency ω then has γᵢ = −⟨e|∂D/∂εᵢ|e⟩/(2ω²) = −∂ln ω/∂εᵢ, where D is the dynamical matrix, and its volume parameter is the mean of γ along x, y and z. The optical modes at Γ are these. Modes within 0.005 THz share their mean. No separate long-range electric term is added to the phonons, so the splitting of longitudinal from transverse optical modes is missing at Γ and rough near it.

| Mode | THz | Mostly | γ xx | γ yy | γ zz | γ volume |
| --- | --- | --- | --- | --- | --- | --- |
| 4 | 1.32 | Se 71% | 2.13 | 3.49 | 1.80 | 2.47 |
| 5 | 1.38 | Se 74% | 0.36 | −1.28 | −0.42 | −0.45 |
| 6 | 1.48 | Se 82% | 0.70 | −0.23 | −0.15 | 0.10 |
| 7 | 1.62 | Se 74% | −0.60 | −1.04 | 0.53 | −0.37 |
| 8 | 1.74 | Se 52% | 0.61 | −2.75 | −0.28 | −0.81 |
| 9 | 2.11 | Mn 54% | 0.66 | 1.12 | 0.22 | 0.67 |
| 10 | 2.21 | Se 58% | 0.99 | 0.04 | 0.13 | 0.39 |
| 11 | 2.35 | Se 58% | 0.11 | 1.15 | 0.64 | 0.63 |
| 12 | 2.47 | Mn 55% | 1.12 | 0.41 | 0.00 | 0.51 |
| 13 | 2.55 | Se 52% | 0.26 | 1.17 | 0.51 | 0.65 |
| 14 | 2.97 | Se 39% | 0.72 | 0.37 | 0.53 | 0.54 |
| 15 | 3.09 | Se 69% | 2.78 | 2.26 | −0.05 | 1.66 |
| 16 | 3.28 | Se 71% | 0.66 | 1.72 | −0.22 | 0.72 |
| 17 | 3.42 | Se 67% | 0.83 | 0.71 | −0.31 | 0.41 |
| 18 | 3.46 | Se 74% | 0.67 | 1.04 | −0.22 | 0.50 |
| 19 | 3.59 | Se 59% | 0.69 | 0.62 | 0.15 | 0.49 |
| 20 | 3.72 | Se 73% | 1.45 | 0.58 | 1.45 | 1.16 |
| 21 | 4.19 | Se 77% | 0.66 | 0.36 | 0.79 | 0.60 |
| 22 | 4.45 | Se 49% | 1.29 | 1.08 | 2.40 | 1.59 |
| 23 | 4.78 | Se 52% | 2.40 | 1.02 | 1.47 | 1.63 |
| 24 | 4.87 | Se 52% | 3.02 | 1.23 | 1.49 | 1.91 |
| 25 | 4.97 | O 43% | 2.37 | 0.33 | 0.28 | 0.99 |
| 26 | 5.04 | Se 62% | 3.58 | 1.55 | 0.66 | 1.93 |
| 27 | 5.13 | Se 57% | 1.91 | 1.10 | 0.22 | 1.08 |
| 28 | 5.23 | Se 60% | 2.16 | 0.75 | 1.22 | 1.37 |
| 29 | 5.28 | Se 55% | 1.99 | 1.31 | 1.25 | 1.52 |
| 30 | 5.39 | Se 49% | 1.35 | 1.49 | 0.48 | 1.10 |
| 31 | 5.51 | Se 53% | 2.61 | 1.27 | 0.79 | 1.56 |
| 32 | 5.79 | Mn 54% | 0.85 | 0.37 | 1.18 | 0.80 |
| 33 | 5.97 | Ti 31% | 0.48 | 0.41 | 0.02 | 0.30 |
| 34 | 6.23 | Mn 40% | 0.60 | 0.79 | 0.52 | 0.64 |
| 35 | 6.69 | Se 94% | 0.13 | −0.45 | 0.82 | 0.17 |
| 36 | 6.94 | O 33% | −0.02 | 0.56 | 0.97 | 0.50 |
| 37 | 7.11 | Mn 55% | 0.36 | 1.62 | 0.62 | 0.87 |
| 38 | 7.63 | O 41% | 0.03 | 0.76 | 1.14 | 0.64 |
| 39 | 7.79 | Se 99% | −0.58 | 0.06 | −0.13 | −0.22 |
| 40 | 7.97 | O 88% | 0.16 | −0.39 | 0.16 | −0.02 |
| 41 | 8.01 | Se 98% | −0.35 | 0.32 | 0.00 | −0.01 |
| 42 | 8.33 | Se 94% | 0.63 | 0.32 | −0.28 | 0.23 |
| 43 | 8.58 | O 61% | 0.10 | 0.34 | 0.68 | 0.37 |
| 44 | 8.86 | Ti 65% | 1.05 | 0.51 | 0.43 | 0.66 |
| 45 | 9.63 | O 55% | 0.47 | 0.72 | 0.08 | 0.42 |
| 46 | 10.85 | O 74% | 1.66 | 0.76 | 1.01 | 1.14 |
| 47 | 12.59 | O 76% | 2.74 | 0.37 | 0.46 | 1.19 |
| 48 | 13.69 | O 68% | 0.58 | 0.74 | 0.58 | 0.63 |
| 49 | 14.87 | O 54% | 0.95 | 0.48 | 0.21 | 0.55 |
| 50 | 16.87 | O 94% | 1.55 | 0.37 | 0.40 | 0.77 |
| 51 | 18.70 | O 76% | 0.59 | 0.56 | 0.42 | 0.52 |
| 52 | 19.74 | O 85% | 0.80 | 0.49 | 0.34 | 0.54 |
| 53 | 20.46 | O 84% | 0.36 | 0.47 | 0.58 | 0.47 |
| 54 | 21.05 | O 98% | 0.45 | 0.51 | 0.43 | 0.46 |

Over the whole mesh, with the branches numbered by frequency at each wave vector:

| Branch | Range (THz) | Mean γ | Its standard deviation | Heat capacity at 300 K (k) | Mostly |
| --- | --- | --- | --- | --- | --- |
| 1 | 0.23 to 1.44 | 0.82 | 0.91 | 0.998 | Se 68% |
| 2 | 0.29 to 1.52 | 0.69 | 0.46 | 0.997 | Se 72% |
| 3 | 0.50 to 1.78 | 0.92 | 0.66 | 0.995 | Se 66% |
| 4 | 1.09 to 2.02 | 0.81 | 0.54 | 0.994 | Se 65% |
| 5 | 1.24 to 2.09 | 1.23 | 0.73 | 0.993 | Se 69% |
| 6 | 1.44 to 2.23 | 1.30 | 0.76 | 0.992 | Se 72% |
| 7 | 1.62 to 2.35 | 1.16 | 0.99 | 0.991 | Se 67% |
| 8 | 1.74 to 2.46 | 0.93 | 0.86 | 0.990 | Se 63% |
| 9 | 1.95 to 2.52 | 1.00 | 0.84 | 0.989 | Se 61% |
| 10 | 2.11 to 2.64 | 0.98 | 0.65 | 0.988 | Se 58% |
| 11 | 2.30 to 2.82 | 0.96 | 0.36 | 0.986 | Se 62% |
| 12 | 2.42 to 2.96 | 0.93 | 0.24 | 0.984 | Se 62% |
| 13 | 2.52 to 3.08 | 0.96 | 0.21 | 0.983 | Se 61% |
| 14 | 2.76 to 3.31 | 1.00 | 0.25 | 0.980 | Se 63% |
| 15 | 2.94 to 3.41 | 1.04 | 0.25 | 0.979 | Se 64% |
| 16 | 3.07 to 3.53 | 0.97 | 0.23 | 0.977 | Se 66% |
| 17 | 3.17 to 3.65 | 1.06 | 0.31 | 0.975 | Se 66% |
| 18 | 3.44 to 3.80 | 0.92 | 0.30 | 0.973 | Se 67% |
| 19 | 3.52 to 4.03 | 1.11 | 0.50 | 0.971 | Se 65% |
| 20 | 3.65 to 4.13 | 1.20 | 0.64 | 0.969 | Se 58% |
| 21 | 3.97 to 4.54 | 1.29 | 0.49 | 0.961 | Se 56% |
| 22 | 4.45 to 4.68 | 1.41 | 0.16 | 0.956 | Se 53% |
| 23 | 4.57 to 4.84 | 1.55 | 0.21 | 0.954 | Se 50% |
| 24 | 4.75 to 4.96 | 1.36 | 0.30 | 0.951 | Se 51% |
| 25 | 4.87 to 5.07 | 1.31 | 0.25 | 0.949 | Se 55% |
| 26 | 4.97 to 5.17 | 1.34 | 0.30 | 0.947 | Se 56% |
| 27 | 5.06 to 5.27 | 1.30 | 0.33 | 0.945 | Se 56% |
| 28 | 5.16 to 5.36 | 1.26 | 0.26 | 0.943 | Se 53% |
| 29 | 5.25 to 5.42 | 1.10 | 0.22 | 0.941 | Se 52% |
| 30 | 5.36 to 5.59 | 1.08 | 0.32 | 0.938 | Se 45% |
| 31 | 5.48 to 5.82 | 0.89 | 0.25 | 0.935 | Se 39% |
| 32 | 5.69 to 5.94 | 0.59 | 0.15 | 0.931 | Mn 41% |
| 33 | 5.86 to 6.02 | 0.55 | 0.13 | 0.928 | Mn 30% |
| 34 | 6.02 to 6.40 | 0.40 | 0.21 | 0.923 | Mn 35% |
| 35 | 6.27 to 6.70 | 0.33 | 0.13 | 0.914 | Se 41% |
| 36 | 6.62 to 7.03 | 0.36 | 0.16 | 0.908 | Se 63% |
| 37 | 6.79 to 7.24 | 0.70 | 0.17 | 0.901 | Mn 45% |
| 38 | 7.37 to 7.91 | 0.43 | 0.22 | 0.883 | O 45% |
| 39 | 7.75 to 8.15 | 0.15 | 0.22 | 0.876 | Se 72% |
| 40 | 7.91 to 8.23 | 0.23 | 0.16 | 0.872 | Se 48% |
| 41 | 8.02 to 8.28 | 0.10 | 0.09 | 0.869 | Se 87% |
| 42 | 8.31 to 8.41 | 0.26 | 0.04 | 0.864 | Se 89% |
| 43 | 8.53 to 9.32 | 0.45 | 0.19 | 0.845 | O 41% |
| 44 | 8.98 to 9.56 | 0.36 | 0.14 | 0.833 | O 50% |
| 45 | 9.59 to 10.78 | 0.33 | 0.09 | 0.808 | O 48% |
| 46 | 10.93 to 12.53 | 0.88 | 0.26 | 0.749 | O 55% |
| 47 | 12.56 to 13.30 | 0.90 | 0.22 | 0.705 | O 81% |
| 48 | 13.37 to 14.21 | 0.86 | 0.20 | 0.681 | O 79% |
| 49 | 14.32 to 17.16 | 0.67 | 0.06 | 0.617 | O 66% |
| 50 | 16.90 to 17.93 | 0.68 | 0.08 | 0.541 | O 81% |
| 51 | 18.00 to 19.34 | 0.56 | 0.04 | 0.508 | O 75% |
| 52 | 19.06 to 20.31 | 0.52 | 0.01 | 0.464 | O 81% |
| 53 | 20.44 to 21.06 | 0.44 | 0.02 | 0.432 | O 89% |
| 54 | 20.77 to 21.14 | 0.48 | 0.02 | 0.421 | O 97% |

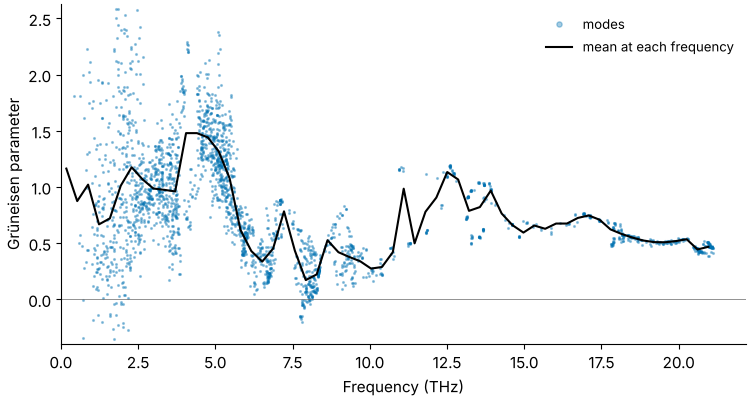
The volume Grüneisen parameters of 2,500 modes of S11 picked at random from the mesh, of which 23 lie outside the plot. A positive one softens as the crystal swells. Modes with a negative one hold 2.3% of the heat capacity at 300 K.

#### Expansion to first order

Warming at a fixed cell builds up a thermal pressure, positive in compression, whose slope with temperature is Σ c·γᵢ/V over the modes, where c is a mode's heat capacity. Letting the cell yield turns that into α = S·Σ c·γ/V. At 300 K, Cv = 2.6441 k per atom and V = 19.417 Å³ per atom, so Cv/V = 1.8802 MPa/K.

| Direction | γ, weighted by heat capacity | Thermal pressure's slope (MPa/K) | α (10⁻⁶/K) |
| --- | --- | --- | --- |
| xx | 1.217 | 2.288 | 15.53 |
| yy | 0.779 | 1.465 | 5.06 |
| zz | 0.592 | 1.112 | 5.32 |
| yz | −0.028 | −0.052 | −1.58 |
| xz | 0.024 | 0.045 | 5.81 |
| xy | 0.306 | 0.575 | 24.24 |

The first three add up to a volume coefficient of 25.9×10⁻⁶/K, and the shears are engineering strains. The tensor's principal values are −3.5, 5.7, 23.7×10⁻⁶/K. Zero-point motion alone swells the static cell by 0.41% in volume. The heat capacity at constant pressure adds T·V·α·C·α, which is 0.0266 k per atom at 300 K.

| T (K) | γ = αBV/Cv | α along a (10⁻⁶/K) | along b | along c | α volume | Volume over the static one (%) | Cp (J/(K mol of atoms)) |
| --- | --- | --- | --- | --- | --- | --- | --- |
| 30 | 0.669 | 2.86 | 0.44 | 1.05 | 4.01 | 0.413 | 3.351 |
| 40 | 0.687 | 4.89 | 0.69 | 1.42 | 6.46 | 0.418 | 5.265 |
| 50 | 0.703 | 6.65 | 1.08 | 1.87 | 8.92 | 0.425 | 7.106 |
| 75 | 0.713 | 9.71 | 2.13 | 3.09 | 14.02 | 0.455 | 11.026 |
| 100 | 0.705 | 11.47 | 2.96 | 4.07 | 17.48 | 0.494 | 13.911 |
| 125 | 0.695 | 12.59 | 3.55 | 4.78 | 19.82 | 0.541 | 16.016 |
| 150 | 0.686 | 13.38 | 3.97 | 5.29 | 21.48 | 0.593 | 17.597 |
| 200 | 0.673 | 14.43 | 4.53 | 5.96 | 23.67 | 0.706 | 19.797 |
| 250 | 0.665 | 15.09 | 4.86 | 6.38 | 25.02 | 0.828 | 21.228 |
| 300 | 0.659 | 15.52 | 5.09 | 6.65 | 25.91 | 0.955 | 22.206 |
| 350 | 0.655 | 15.81 | 5.24 | 6.84 | 26.52 | 1.087 | 22.901 |
| 400 | 0.653 | 16.02 | 5.35 | 6.98 | 26.95 | 1.220 | 23.412 |
| 450 | 0.651 | 16.17 | 5.43 | 7.08 | 27.27 | 1.356 | 23.800 |
| 500 | 0.649 | 16.28 | 5.49 | 7.16 | 27.51 | 1.493 | 24.103 |
| 600 | 0.647 | 16.44 | 5.58 | 7.26 | 27.83 | 1.770 | 24.546 |
| 700 | 0.646 | 16.53 | 5.63 | 7.33 | 28.04 | 2.049 | 24.859 |
| 800 | 0.645 | 16.60 | 5.67 | 7.37 | 28.17 | 2.330 | 25.097 |
| 900 | 0.645 | 16.64 | 5.69 | 7.40 | 28.27 | 2.613 | 25.290 |
| 1000 | 0.644 | 16.67 | 5.71 | 7.42 | 28.34 | 2.896 | 25.454 |

Under 30 K the mesh is too coarse for the few modes that count.

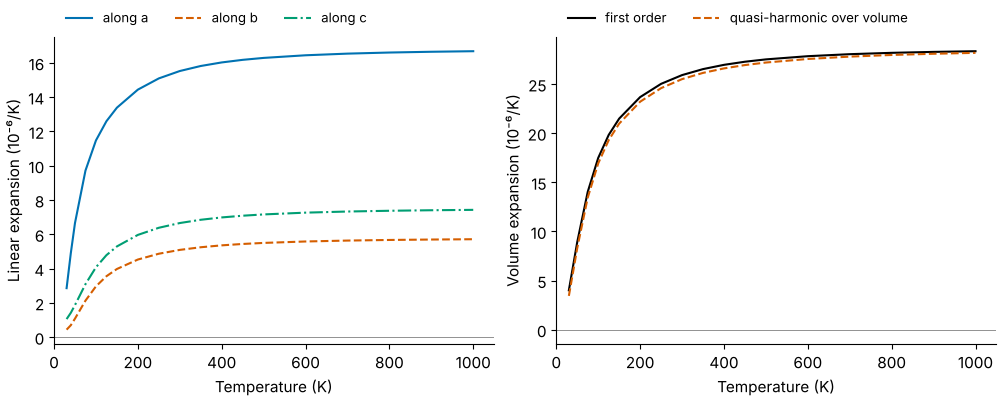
The coefficients of thermal expansion of S11, along the conventional cell's axes to first order (left) and of its volume (right). The quasi-harmonic curve ends where its least free energy leaves the volumes in the fit, or at 1,000 K.

#### The quasi-harmonic approximation over volume

At each of these volumes the cell's shape and the atoms were relaxed in the static potential, and the phonons were calculated again. Energies are in meV per atom, the static one being measured from the static minimum.

| Change (%) | Volume (Å³/atom) | Static energy | Static pressure (GPa) | Lowest mode (THz) | Mean (THz) | Phonons' free energy at 0 K | 300 K | 600 K | 900 K | In the fit |
| --- | --- | --- | --- | --- | --- | --- | --- | --- | --- | --- |
| −3.5 | 18.737 | 3.80 | 1.854 | 0.24 | 6.873 | 42.64 | −7.69 | −131.63 | −294.31 | yes |
| −2.0 | 19.028 | 1.21 | 1.015 | 0.24 | 6.815 | 42.27 | −8.52 | −133.17 | −296.59 | yes |
| −1.0 | 19.222 | 0.30 | 0.493 | 0.24 | 6.774 | 42.02 | −9.13 | −134.31 | −298.27 | yes |
| 0.0 | 19.417 | 0.00 | 0.000 | 0.23 | 6.736 | 41.79 | −9.68 | −135.33 | −299.77 | yes |
| 1.0 | 19.611 | 0.28 | −0.465 | 0.23 | 6.696 | 41.54 | −10.29 | −136.46 | −301.44 | yes |
| 2.0 | 19.805 | 1.12 | −0.907 | 0.23 | 6.660 | 41.32 | −10.76 | −137.32 | −302.71 | yes |
| 3.5 | 20.096 | 3.35 | −1.523 | 0.23 | 6.609 | 41.00 | −11.38 | −138.44 | −304.36 | yes |
| 5.0 | 20.387 | 6.65 | −2.097 | 0.23 | 6.549 | 40.63 | −12.38 | −140.32 | −307.15 | yes |
| 7.0 | 20.776 | 12.62 | −2.823 | 0.23 | 6.485 | 40.23 | −13.13 | −141.68 | −309.15 | yes |
| 9.5 | 21.261 | 22.45 | −3.650 | 0.22 | 6.395 | 39.67 | −14.49 | −144.22 | −312.90 | yes |

The static energy is fitted by a third-order Birch–Murnaghan curve, which gives the calculated pressures within 0.03 GPa, and the phonons' free energy by a parabola, which misses it at 300 K by at most 0.136 meV per atom. Their sum F is least at the equilibrium volume. There B = V·∂²F/∂V², α = (∂s/∂V)/B with s the entropy, and Cp = Cv + T·V·B·α².

| T (K) | Volume (Å³/atom) | B (GPa) | α volume (10⁻⁶/K) | The same to first order | Cp (J/(K mol of atoms)) |
| --- | --- | --- | --- | --- | --- |
| 0 | 19.4993 | 47.3 | 0.0 | 0.0 | 0.000 |
| 50 | 19.5018 | 47.3 | 8.3 | 8.9 | 7.128 |
| 75 | 19.5075 | 47.3 | 13.4 | 14.0 | 11.045 |
| 100 | 19.5150 | 47.2 | 16.9 | 17.5 | 13.918 |
| 125 | 19.5239 | 47.2 | 19.3 | 19.8 | 16.010 |
| 150 | 19.5333 | 47.1 | 21.0 | 21.5 | 17.580 |
| 200 | 19.5554 | 47.0 | 23.2 | 23.7 | 19.755 |
| 250 | 19.5788 | 46.9 | 24.6 | 25.0 | 21.162 |
| 300 | 19.6034 | 46.8 | 25.5 | 25.9 | 22.116 |
| 350 | 19.6286 | 46.6 | 26.1 | 26.5 | 22.787 |
| 400 | 19.6545 | 46.5 | 26.6 | 27.0 | 23.274 |
| 450 | 19.6810 | 46.4 | 26.9 | 27.3 | 23.638 |
| 500 | 19.7075 | 46.2 | 27.2 | 27.5 | 23.918 |
| 600 | 19.7611 | 46.0 | 27.5 | 27.8 | 24.316 |
| 700 | 19.8160 | 45.7 | 27.8 | 28.0 | 24.584 |
| 800 | 19.8716 | 45.4 | 28.0 | 28.2 | 24.778 |
| 900 | 19.9271 | 45.2 | 28.1 | 28.3 | 24.926 |
| 1000 | 19.9833 | 44.9 | 28.2 | 28.3 | 25.046 |

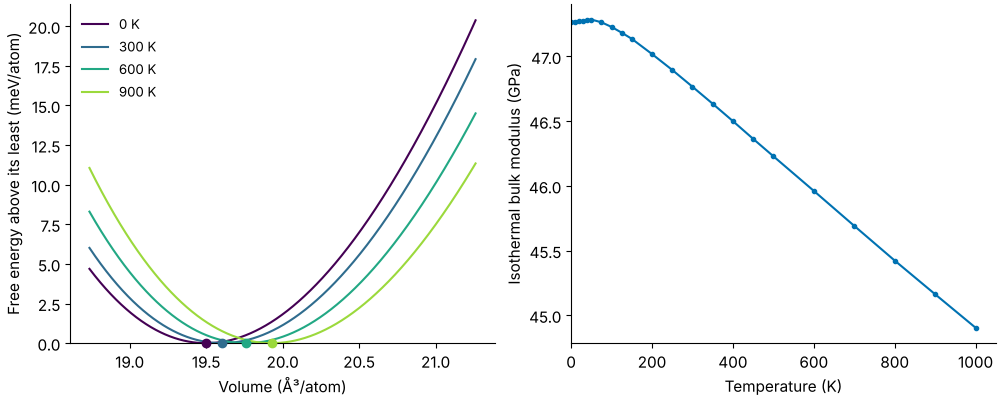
The fitted quasi-harmonic free energy of S11 against volume, each curve measured from its own lowest value, with a dot on each minimum that lies inside the range (left). The bulk modulus is the curvature at the minimum (right).

#### Error bars

The first-order calculation was repeated with a supercell of 936 atoms, a mesh of 10×8×6 and strains of ±1.0%. Its lowest mode is 0.30 THz. At 300 K the two runs give the following.

| Run | α along a (10⁻⁶/K) | along b | along c | α volume | γ = αBV/Cv | Static B (GPa) | Cp (J/(K mol of atoms)) | Entropy (J/(K mol of atoms)) |
| --- | --- | --- | --- | --- | --- | --- | --- | --- |
| Main | 15.52 | 5.09 | 6.65 | 25.91 | 0.66 | 47.84 | 22.21 | 31.57 |
| Repeated | 12.88 | 7.94 | 6.31 | 26.61 | 0.68 | 47.89 | 22.17 | 31.57 |

The fit over volume was repeated without an outer volume.

| Fit | B (GPa) | α volume (10⁻⁶/K) |
| --- | --- | --- |
| All volumes | 46.77 | 25.50 |
| Without the smallest | 46.38 | 25.49 |
| Without the largest | 47.32 | 25.20 |

| Value | Source | Arithmetic | Change |
| --- | --- | --- | --- |
| Volume expansion, first order (10⁻⁶/K) | supercell, mesh and strain | 26.61 − 25.91 | 0.70 |
| Volume expansion, first order (10⁻⁶/K) | the two theories | 25.50 − 25.91 | −0.41 |
| Volume expansion, quasi-harmonic over volume (10⁻⁶/K) | the two theories | 25.91 − 25.50 | 0.41 |
| Volume expansion, quasi-harmonic over volume (10⁻⁶/K) | the fit's range | 25.20 − 25.50 | −0.30 |
| Grüneisen parameter, αBV/Cv | supercell, mesh and strain | 0.68 − 0.66 | 0.02 |
| Grüneisen parameter, αBV/Cv | the two theories | −0.41 × 0.0254, which is BV/Cv in 10⁶ K | −0.01 |
| Cp (J/(K mol of atoms)) | supercell, mesh and strain | 22.17 − 22.21 | −0.04 |
| Cp (J/(K mol of atoms)) | the expansion's bar | 2 × 0.81/32.90 × 0.22, which is Cp − Cv; 32.90 is the sum of the principal expansions without their signs | 0.01 |
| Vibrational entropy (J/(K mol of atoms)) | supercell, mesh and strain | 31.57 − 31.57 | 0.00 |
| Static bulk modulus (GPa) | supercell, mesh and strain | 47.89 − 47.84 | 0.05 |
| Bulk modulus, quasi-harmonic over volume (GPa) | the fit's range | 47.32 − 46.77 | 0.55 |

A value's bar is the root of the sum of the squares of its changes, and at least one in the last place that is printed.

### The polymorph's values

| At 300 K | Value | Error bar | The bar covers |
| --- | --- | --- | --- |
| Volume expansion, first order (10⁻⁶/K) | 25.9 | ±0.8 | supercell, mesh and strain; the two theories |
| Volume expansion, quasi-harmonic over volume (10⁻⁶/K) | 25.5 | ±0.5 | the two theories; the fit's range |
| Grüneisen parameter, αBV/Cv | 0.66 | ±0.02 | supercell, mesh and strain; the two theories |
| Cp (J/(K mol of atoms)) | 22.21 | ±0.04 | supercell, mesh and strain; the expansion's bar |
| Vibrational entropy (J/(K mol of atoms)) | 31.57 | ±0.01 | supercell, mesh and strain |
| Static bulk modulus (GPa) | 47.8 | ±0.1 | supercell, mesh and strain |
| Bulk modulus, quasi-harmonic over volume (GPa) | 46.8 | ±0.6 | the fit's range |
| Cp (J/(g K)) | 0.395 | ±0.001 | supercell, mesh and strain; the expansion's bar |
| Debye temperature of the hot limit, from the mean square frequency (K) | 526 | not calculated | nothing |

The linear expansion of S11 at 300 K, to first order and in 10⁻⁶/K, is:

| Run | Along a | Along b | Along c | Least principal value | Middle | Greatest |
| --- | --- | --- | --- | --- | --- | --- |
| Main | 15.5 | 5.1 | 6.7 | −3.5 | 5.7 | 23.7 |
| Repeated with other settings | 12.9 | 7.9 | 6.3 | 1.1 | 6.1 | 19.4 |

As a test, six supercells were drawn from the harmonic phonons' own distribution of displacements, with zero-point motion. This is the rms force that the harmonic constants miss in them, as a share of the whole, at the first of 100, 300 and 600 K where it passes 40%. The test's supercell is smaller than the phonons', and has harmonic constants of its own. A large share need not shift an element's mean frequency much.

| T (K) | All atoms of S11 | O | Ti | Mn | Se |
| --- | --- | --- | --- | --- | --- |
| 600 | 36% | 32% | 36% | 44% | 35% |

No bar covers anharmonicity beyond the quasi-harmonic level or the functional's error. The potential has no spins, so magnetic order, its heat capacity and its coupling to the lattice are left out. For Mn in S11 44% of the rms force isn't harmonic at 600 K, so that element's motion is rough from there. No separate long-range electric term is added to the phonons, so the splitting of longitudinal from transverse optical modes is missing at Γ and rough near it. Values above room temperature assume that the phase survives.

## Inelastic neutron scattering of polymorph S11

The phonons here are calculated in the learned interatomic potential that was used for the structure search.

A neutron that creates a phonon loses that phonon's energy, so the scattering at each momentum transfer Q maps the spectrum. For one mode of angular frequency ω and eigenvector e, the strength is |Σ b·exp(−Q·U·Q/2)·(Q·e)/√m|²·(n + 1)·ħ/(2ω). Σ runs over the primitive cell's N atoms, b is the natural element's coherent scattering length in pymatgen's table, U the atom's mean square displacement, m its mass and n the mode's occupation. The dynamical matrix is taken at Q with the atoms' positions in its phases, so e already holds the phase factor through which the atoms interfere. S(Q, E) is the sum of the strengths in an energy bin, averaged over the directions of Q, and divided by N and by the bin's width. Modes under 0.1 THz are left out.

### Polymorph S11

The phonons are the learned potential's, from a supercell of 2124 atoms. In each of 40 shells of Q, 0.25 1/Å thick, 100 vectors were drawn at random. The table gives S(Q, E) in thousandths of fm² per meV and atom, averaged over ranges of Q in 1/Å. Empty rows are skipped. Below the optical modes the scattering comes from few of the vectors, and is the least sure. Warming fills the low modes, but its thermal factor also weakens every one-phonon line, so the warm spectrum can lie under the cold one at high energies.

| Energy (meV) | 20 K, Q 0 to 2 | 20 K, Q 2 to 4 | 20 K, Q 4 to 6 | 20 K, Q 6 to 8 | 20 K, Q 8 to 10 | 300 K, Q 2 to 10 |
| --- | --- | --- | --- | --- | --- | --- |
| 0.0 to 2.3 | 0.4 | 6.1 | 40.0 | 29.0 | 65.4 | 209.9 |
| 2.3 to 4.5 | 3.5 | 31.0 | 72.2 | 145.8 | 229.0 | 429.4 |
| 4.5 to 6.8 | 5.8 | 55.5 | 137.6 | 238.9 | 389.9 | 530.1 |
| 6.8 to 9.1 | 7.2 | 49.3 | 127.2 | 229.5 | 381.2 | 391.4 |
| 9.1 to 11.4 | 6.3 | 41.9 | 106.1 | 188.5 | 300.6 | 266.4 |
| 11.4 to 13.6 | 4.4 | 29.7 | 80.6 | 141.7 | 222.3 | 171.5 |
| 13.6 to 15.9 | 4.2 | 26.9 | 71.1 | 126.6 | 199.9 | 137.2 |
| 15.9 to 18.2 | 1.0 | 7.6 | 20.1 | 34.1 | 54.1 | 36.5 |
| 18.2 to 20.5 | 1.9 | 20.4 | 53.3 | 90.6 | 142.6 | 84.7 |
| 20.5 to 22.7 | 2.6 | 27.2 | 70.9 | 127.2 | 191.5 | 105.7 |
| 22.7 to 25.0 | 1.6 | 17.0 | 42.6 | 74.4 | 116.8 | 62.1 |
| 25.0 to 27.3 | 1.0 | 9.3 | 22.9 | 39.4 | 55.7 | 30.7 |
| 27.3 to 29.5 | 1.7 | 9.1 | 25.4 | 47.3 | 67.4 | 32.4 |
| 29.5 to 31.8 | 0.4 | 3.2 | 7.0 | 14.8 | 19.1 | 10.1 |
| 31.8 to 34.1 | 2.8 | 14.3 | 39.3 | 72.5 | 104.4 | 47.2 |
| 34.1 to 36.4 | 1.0 | 5.1 | 14.3 | 28.0 | 38.9 | 15.9 |
| 36.4 to 38.6 | 0.8 | 5.3 | 12.9 | 24.3 | 34.6 | 16.4 |
| 38.6 to 40.9 | 1.0 | 3.9 | 10.8 | 21.0 | 29.3 | 13.3 |
| 40.9 to 43.2 | 0.5 | 1.6 | 5.0 | 8.9 | 13.4 | 5.7 |
| 43.2 to 45.5 | 0.3 | 1.2 | 3.6 | 6.0 | 9.3 | 4.2 |
| 45.5 to 47.7 | 0.2 | 1.1 | 2.8 | 5.1 | 7.5 | 3.4 |
| 47.7 to 50.0 | 0.1 | 0.9 | 2.4 | 3.5 | 5.7 | 2.6 |
| 50.0 to 52.3 | 0.4 | 2.8 | 5.9 | 11.6 | 17.2 | 7.7 |
| 52.3 to 54.5 | 0.4 | 2.5 | 5.5 | 10.6 | 13.3 | 6.5 |
| 54.5 to 56.8 | 0.7 | 5.4 | 13.5 | 23.1 | 31.6 | 15.0 |
| 56.8 to 59.1 | 0.1 | 1.2 | 4.0 | 6.1 | 11.9 | 4.7 |
| 59.1 to 61.4 | 0.2 | 1.5 | 4.4 | 7.1 | 11.8 | 4.9 |
| 61.4 to 63.6 | 0.1 | 0.5 | 1.3 | 2.5 | 3.7 | 1.6 |
| 63.6 to 65.9 | 0.0 | 0.3 | 0.8 | 1.2 | 2.0 | 0.8 |
| 65.9 to 68.2 | 0.0 | 0.3 | 0.8 | 2.1 | 2.7 | 1.1 |
| 68.2 to 70.5 | 0.2 | 1.4 | 4.1 | 6.3 | 9.4 | 4.1 |
| 70.5 to 72.7 | 0.2 | 1.5 | 2.9 | 5.9 | 8.6 | 3.6 |
| 72.7 to 75.0 | 0.3 | 2.7 | 6.2 | 11.7 | 16.0 | 6.9 |
| 75.0 to 77.3 | 0.2 | 2.1 | 5.6 | 8.7 | 13.1 | 5.5 |
| 77.3 to 79.5 | 0.1 | 0.9 | 2.2 | 4.9 | 6.4 | 2.6 |
| 79.5 to 81.8 | 0.2 | 1.7 | 3.9 | 7.6 | 10.7 | 4.4 |
| 81.8 to 84.1 | 0.2 | 1.2 | 3.4 | 7.3 | 10.8 | 4.1 |
| 84.1 to 86.4 | 0.8 | 3.6 | 8.9 | 18.1 | 25.3 | 10.1 |
| 86.4 to 88.6 | 0.8 | 3.1 | 8.6 | 16.4 | 24.8 | 9.6 |

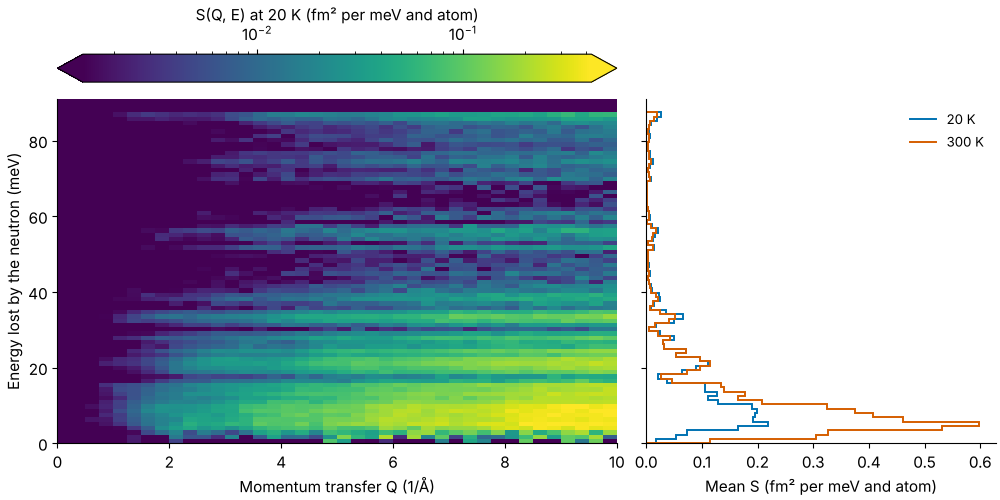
The coherent one-phonon scattering by a powder of S11 at 20 K (left, on a logarithmic scale), and its mean over Q from 2 to 10 1/Å at two temperatures (right). The speckle comes from sampling 100 vectors in each shell of Q.

These are the peaks of the mean spectrum at 20 K. A peak is a bin, 1.14 meV wide, that stands over three combined standard errors above the dip between it and any higher one. The search starts after the first bin that lies wholly above 0.1 THz, and at most the ten highest are listed.

| Energy (meV) | THz | S (fm² per meV and atom) | Standard error of S over ten batches of directions |
| --- | --- | --- | --- |
| 5.1 | 1.24 | 0.2193 | ±0.0044 |
| 13.1 | 3.16 | 0.1266 | ±0.0018 |
| 21.0 | 5.08 | 0.1118 | ±0.0020 |
| 24.4 | 5.91 | 0.0722 | ±0.0013 |
| 27.8 | 6.73 | 0.0507 | ±0.0010 |
| 33.5 | 8.11 | 0.0661 | ±0.0009 |
| 38.1 | 9.20 | 0.0249 | ±0.0009 |
| 51.7 | 12.50 | 0.0147 | ±0.0007 |
| 56.2 | 13.60 | 0.0214 | ±0.0009 |
| 86.9 | 21.02 | 0.0264 | ±0.0008 |

### Limits

As a test, six supercells were drawn from the harmonic phonons' own distribution of displacements, with zero-point motion. This is the rms force that the harmonic constants miss in them, as a share of the whole, at the first of 100, 300 and 600 K where it passes 40%. The test's supercell is smaller than the phonons', and has harmonic constants of its own. A large share need not shift an element's mean frequency much.

| T (K) | All atoms of S11 | O | Ti | Mn | Se |
| --- | --- | --- | --- | --- | --- |
| 600 | 36% | 32% | 36% | 44% | 35% |

The bars cover the sampling alone. Incoherent scattering, absorption, scattering by several phonons and the modes' widths are left out, as is which Q and E an instrument can reach. For Mn in S11 44% of the rms force isn't harmonic at 600 K, so that element's motion is rough from there. No separate long-range electric term is added to the phonons, so the splitting of longitudinal from transverse optical modes is missing at Γ and rough near it. The potential has no spins, and magnetic scattering is left out.

## Powder patterns and thermal motion of polymorph S11

DFT here is VASP in r²SCAN+rVV10.

The phonons here are calculated in the learned interatomic potential that was used for the structure search.

A powder pattern is how a laboratory would recognise the phase. The lines' places follow from the cell by Bragg's law, λ = 2d sin θ, and their strengths from the structure factor F = Σ f·exp(−2π² g·U·g)·exp(2πi g·r), summed over the atoms. Here g is the reciprocal vector of length 1/d, r an atom's place, U its tensor of mean square displacements, and f its scattering strength. For X-rays f starts at the atomic number and falls with sin θ/λ, and for neutrons it's a fixed length, which doesn't grow with the atomic number. Both come from standard tables for neutral, natural atoms. The wavelength is set to λ = 1.5406 Å (copper Kα₁) throughout.

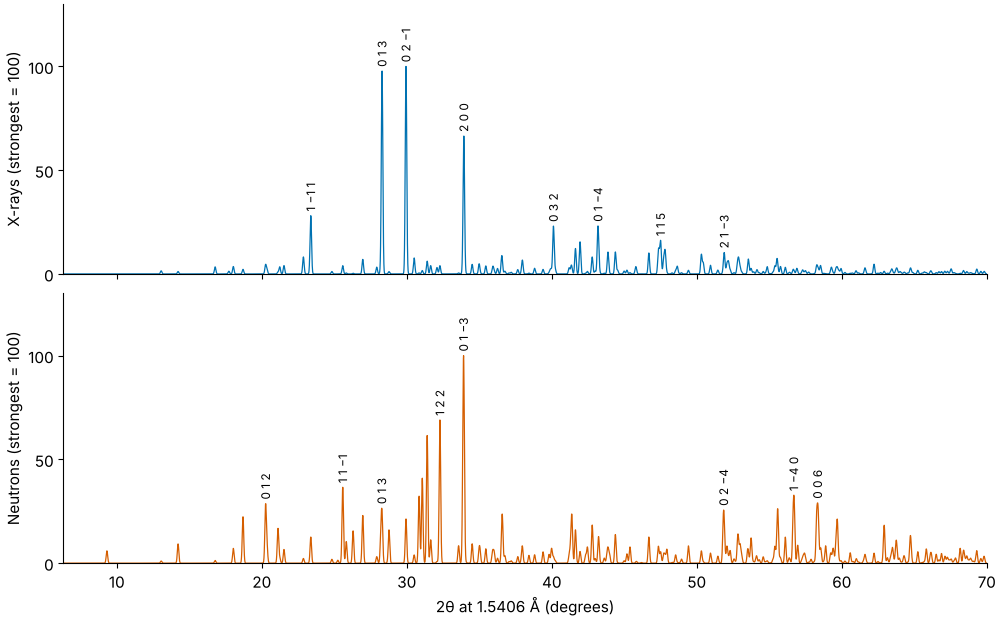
The calculated powder pattern of S11, for X-rays (top) and neutrons (bottom). Lines are given a full width of 0.12°, and some strong peaks are labelled, in the conventional cell of S11, by the reflection that adds the most at their top.

### Polymorph S11

DFT's static cell, in P1, has a = 5.302, b = 6.941 and c = 9.807 Å, with α = 76.9°, β = 82.2° and γ = 89.7°. The thermal strain comes from the learned potential's phonons in twelve strained cells. To first order it is the elastic compliance times Σ E·γ/V, where E is a mode's energy with its zero-point part, γ its Grüneisen tensor and V the volume. At 300 K that gives 0.55%, 0.20% and 0.26% along a, b and c. The cell then has a = 5.331, b = 6.955 and c = 9.832 Å, with α = 76.9°, β = 82.0° and γ = 89.3°, which is 1.0% larger in volume. The fractional coordinates are left as DFT's.

#### Thermal motion

An atom of mass m has U = Σ E·e·e*/(m·ω²), averaged over the mesh's wave vectors and summed over the branches, where E is a mode's energy with its zero-point part and e the atom's part of its eigenvector. These come from the learned potential's harmonic phonons, on a mesh of 12×10×8. A finite mesh misses a little of the longest waves' motion. At 300 K the distinct sites have the following, in Å², with B = 8π²U for the mean.

| Element and Wyckoff letter | x | y | z | Least U | Middle | Greatest | Mean U | B |
| --- | --- | --- | --- | --- | --- | --- | --- | --- |
| O a | 0.0546 | 0.5809 | 0.6799 | 0.0071 | 0.0080 | 0.0180 | 0.0110 | 0.87 |
| O a | 0.9789 | 0.5536 | 0.4395 | 0.0070 | 0.0081 | 0.0173 | 0.0108 | 0.86 |
| O a | 0.4814 | 0.7340 | 0.4813 | 0.0075 | 0.0084 | 0.0143 | 0.0101 | 0.79 |
| O a | 0.5539 | 0.4027 | 0.6406 | 0.0074 | 0.0086 | 0.0145 | 0.0102 | 0.80 |
| Ti a | 0.2743 | 0.5079 | 0.5348 | 0.0069 | 0.0084 | 0.0102 | 0.0085 | 0.67 |
| Ti a | 0.7604 | 0.6285 | 0.5839 | 0.0069 | 0.0085 | 0.0105 | 0.0086 | 0.68 |
| Mn a | 0.0672 | 0.6883 | 0.8578 | 0.0098 | 0.0133 | 0.0214 | 0.0149 | 1.17 |
| Mn a | 0.6174 | 0.1279 | 0.7448 | 0.0092 | 0.0172 | 0.0234 | 0.0166 | 1.31 |
| Mn a | 0.4649 | 0.0171 | 0.3763 | 0.0094 | 0.0153 | 0.0249 | 0.0165 | 1.31 |
| Mn a | 0.9703 | 0.4497 | 0.2594 | 0.0097 | 0.0136 | 0.0235 | 0.0156 | 1.23 |
| Se a | 0.0977 | 0.1173 | 0.6500 | 0.0110 | 0.0143 | 0.0222 | 0.0158 | 1.25 |
| Se a | 0.0222 | 0.8182 | 0.1001 | 0.0123 | 0.0142 | 0.0160 | 0.0142 | 1.12 |
| Se a | 0.5707 | 0.7572 | 0.8133 | 0.0083 | 0.0098 | 0.0133 | 0.0105 | 0.83 |
| Se a | 0.4674 | 0.3900 | 0.3029 | 0.0078 | 0.0107 | 0.0127 | 0.0104 | 0.82 |
| Se a | 0.5900 | 0.9039 | 0.1325 | 0.0103 | 0.0147 | 0.0178 | 0.0142 | 1.12 |
| Se a | 0.0529 | 0.3203 | 0.0154 | 0.0126 | 0.0151 | 0.0153 | 0.0143 | 1.13 |
| Se a | 0.6313 | 0.2454 | 0.9848 | 0.0105 | 0.0126 | 0.0180 | 0.0137 | 1.08 |
| Se a | 0.9625 | 0.0172 | 0.4518 | 0.0101 | 0.0140 | 0.0222 | 0.0154 | 1.22 |

| T (K) | Mean U of O | Mean U of Ti | Mean U of Mn | Mean U of Se |
| --- | --- | --- | --- | --- |
| 0 | 0.0035 | 0.0019 | 0.0028 | 0.0021 |
| 100 | 0.0050 | 0.0034 | 0.0059 | 0.0049 |
| 200 | 0.0076 | 0.0059 | 0.0108 | 0.0092 |
| 300 | 0.0105 | 0.0086 | 0.0159 | 0.0136 |
| 400 | 0.0136 | 0.0113 | 0.0211 | 0.0180 |
| 600 | 0.0199 | 0.0167 | 0.0314 | 0.0269 |
| 900 | 0.0295 | 0.0250 | 0.0470 | 0.0403 |

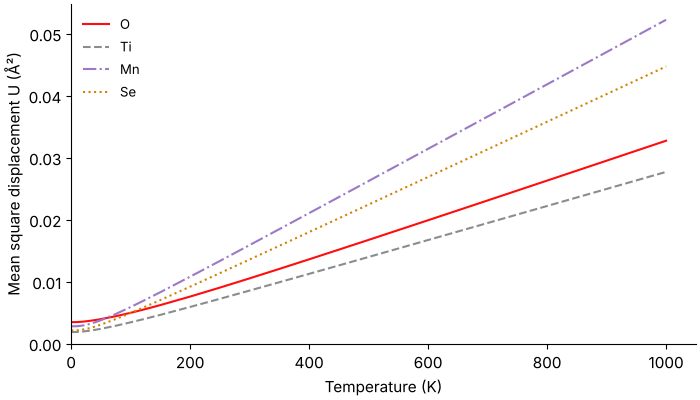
The harmonic mean square displacement along one direction in S11, averaged over directions and over each element's atoms. What remains at 0 K is zero-point motion.

#### The strongest X-ray line, worked through

For 0 2 −1, d = 2.9816 Å, so 2θ = 29.94° and sin θ/λ = 0.1677 per Å. Each element's sum is over its atoms in the calculated cell of 18, and holds their phases and thermal factors.

| Element | f (electrons) | Sum, real part | Imaginary part |
| --- | --- | --- | --- |
| O | 6.17 | 0.047 | 0.035 |
| Ti | 17.06 | −1.428 | −0.751 |
| Mn | 20.12 | −3.064 | −1.732 |
| Se | 28.36 | −5.955 | −3.557 |

Adding f times each sum gives |F| = 294.7 electrons. The line's strength is |F|² times the number of equivalent reflections, 2, times the Lorentz and polarisation factor (1 + cos²2θ)/(sin²θ·cos θ) = 27.2. Neutrons have the same form without the factor 1 + cos²2θ.

#### Lines

From 2θ = 3.1° to 70°, 249 distinct reflections reach 1% of the strongest for X-rays or for neutrons. These are the 150 strongest. Reflections that overlap are listed apart.

| h k l | d (Å) | 2θ (°) | Equivalents | X-ray F (electrons) | X-ray strength (strongest = 100) | Neutron F (fm) | Neutron strength (strongest = 100) |
| --- | --- | --- | --- | --- | --- | --- | --- |
| 0 0 1 | 9.4807 | 9.32 | 2 | 1.6 | 0.0 | 6.1 | 8.6 |
| 0 1 1 | 6.2203 | 14.23 | 2 | 14.8 | 1.2 | 11.6 | 13.4 |
| 1 0 1 | 4.9140 | 18.04 | 2 | 32.8 | 3.6 | 12.9 | 10.3 |
| 0 0 2 | 4.7403 | 18.70 | 2 | 26.8 | 2.2 | 23.6 | 32.4 |
| 0 1 2 | 4.3794 | 20.26 | 2 | 40.3 | 4.3 | 28.2 | 39.4 |
| 1 0 −1 | 4.3591 | 20.36 | 2 | 27.6 | 2.0 | 15.3 | 11.4 |
| 1 −1 0 | 4.2037 | 21.12 | 2 | 18.8 | 0.8 | 22.9 | 24.1 |
| 1 1 1 | 4.1798 | 21.24 | 2 | 37.8 | 3.4 | 8.8 | 3.5 |
| 1 1 0 | 4.1239 | 21.53 | 2 | 41.8 | 4.0 | 14.7 | 9.6 |
| −1 1 1 | 3.8855 | 22.87 | 2 | 63.4 | 8.2 | 9.1 | 3.3 |
| 1 0 2 | 3.8019 | 23.38 | 2 | 83.8 | 13.7 | 9.7 | 3.6 |
| 1 −1 1 | 3.8018 | 23.38 | 2 | 86.1 | 14.4 | 19.7 | 14.7 |
| 1 1 −1 | 3.4792 | 25.58 | 2 | 49.8 | 4.0 | 41.0 | 53.0 |
| 0 2 1 | 3.4469 | 25.83 | 2 | 17.0 | 0.5 | 22.0 | 15.1 |
| 0 2 0 | 3.3864 | 26.30 | 2 | 15.1 | 0.3 | 27.4 | 22.6 |
| 1 0 −2 | 3.3039 | 26.96 | 2 | 69.9 | 7.0 | 34.1 | 33.3 |
| −1 1 2 | 3.1921 | 27.93 | 2 | 49.6 | 3.3 | 13.0 | 4.5 |
| 0 0 3 | 3.1602 | 28.22 | 2 | 41.6 | 2.3 | 28.0 | 20.6 |
| 0 1 3 | 3.1515 | 28.30 | 2 | 273.3 | 97.1 | 34.1 | 30.3 |
| 1 −1 2 | 3.1003 | 28.77 | 2 | 29.9 | 1.1 | 30.3 | 23.2 |
| 0 2 −1 | 2.9816 | 29.94 | 2 | 294.7 | 100.0 | 36.3 | 30.9 |
| 1 2 1 | 2.9277 | 30.51 | 2 | 83.4 | 7.7 | 15.9 | 5.7 |
| 1 0 3 | 2.8964 | 30.85 | 2 | 21.3 | 0.5 | 46.0 | 46.8 |
| 1 1 3 | 2.8764 | 31.07 | 2 | 36.5 | 1.4 | 33.3 | 24.3 |
| 1 −2 0 | 2.8762 | 31.07 | 2 | 14.5 | 0.2 | 40.0 | 35.1 |
| −1 2 1 | 2.8461 | 31.41 | 2 | 77.0 | 6.2 | 64.5 | 89.2 |
| 1 2 0 | 2.8250 | 31.65 | 2 | 62.7 | 4.0 | 27.8 | 16.3 |
| 1 2 2 | 2.7706 | 32.28 | 2 | 63.8 | 4.0 | 70.1 | 100.0 |
| 1 −2 1 | 2.6672 | 33.57 | 2 | 22.8 | 0.5 | 25.3 | 12.2 |
| 0 1 −3 | 2.6428 | 33.89 | 2 | 66.2 | 3.9 | 67.4 | 84.4 |
| 2 0 1 | 2.6399 | 33.93 | 2 | 181.7 | 29.0 | 16.5 | 5.0 |
| 2 0 0 | 2.6391 | 33.94 | 2 | 199.8 | 35.1 | 62.6 | 72.7 |
| −1 2 2 | 2.5970 | 34.51 | 2 | 73.8 | 4.6 | 27.4 | 13.5 |
| −1 1 3 | 2.5625 | 34.99 | 2 | 75.7 | 4.7 | 21.8 | 8.3 |
| 1 0 −3 | 2.5579 | 35.05 | 2 | 22.4 | 0.4 | 19.7 | 6.8 |
| 1 2 −1 | 2.5302 | 35.45 | 2 | 69.5 | 3.9 | 24.2 | 10.0 |
| 0 2 −2 | 2.4998 | 35.90 | 2 | 26.0 | 0.5 | 16.2 | 4.4 |
| 2 1 1 | 2.4967 | 35.94 | 2 | 63.0 | 3.1 | 16.9 | 4.8 |
| 1 −1 3 | 2.4911 | 36.02 | 2 | 40.6 | 1.3 | 20.8 | 7.2 |
| 2 −1 0 | 2.4756 | 36.26 | 2 | 59.0 | 2.6 | 14.5 | 3.4 |
| 2 0 2 | 2.4570 | 36.54 | 2 | 88.2 | 5.8 | 19.9 | 6.4 |
| 2 0 −1 | 2.4550 | 36.57 | 2 | 60.5 | 2.7 | 28.8 | 13.4 |
| 1 2 3 | 2.4534 | 36.60 | 2 | 34.4 | 0.9 | 32.6 | 17.1 |
| 2 1 0 | 2.4428 | 36.76 | 2 | 42.3 | 1.3 | 18.0 | 5.2 |
| 2 1 2 | 2.3871 | 37.65 | 2 | 54.7 | 2.1 | 17.3 | 4.6 |
| 0 0 4 | 2.3702 | 37.93 | 2 | 41.4 | 1.2 | 16.3 | 4.0 |
| −2 1 1 | 2.3674 | 37.98 | 2 | 92.5 | 5.9 | 24.6 | 9.1 |
| 1 −2 2 | 2.3408 | 38.42 | 2 | 24.5 | 0.4 | 19.2 | 5.4 |
| 0 3 1 | 2.3182 | 38.82 | 2 | 33.9 | 0.8 | 18.4 | 4.9 |
| 1 0 4 | 2.2853 | 39.40 | 2 | 58.8 | 2.2 | 23.6 | 7.9 |
| −1 2 3 | 2.2625 | 39.81 | 2 | 28.6 | 0.5 | 20.9 | 6.1 |
| 1 1 −3 | 2.2531 | 39.98 | 2 | 16.6 | 0.2 | 19.9 | 5.4 |
| 2 1 −1 | 2.2530 | 39.99 | 2 | 46.9 | 1.3 | 18.5 | 4.7 |
| 0 3 2 | 2.2461 | 40.11 | 2 | 193.9 | 22.9 | 17.7 | 4.3 |
| 0 2 4 | 2.1897 | 41.19 | 2 | 70.6 | 2.9 | 18.5 | 4.5 |
| 1 2 −2 | 2.1856 | 41.27 | 2 | 25.1 | 0.4 | 22.1 | 6.3 |
| 2 0 3 | 2.1819 | 41.35 | 2 | 79.5 | 3.6 | 32.8 | 13.9 |
| 2 0 −2 | 2.1796 | 41.39 | 2 | 38.2 | 0.8 | 41.9 | 22.7 |
| 2 1 3 | 2.1676 | 41.63 | 2 | 148.0 | 12.3 | 42.6 | 23.3 |
| −2 1 2 | 2.1520 | 41.95 | 2 | 167.7 | 15.5 | 25.4 | 8.2 |
| 1 3 1 | 2.1335 | 42.33 | 2 | 24.8 | 0.3 | 21.0 | 5.5 |
| 2 2 1 | 2.1274 | 42.46 | 2 | 47.4 | 1.2 | 29.9 | 11.1 |
| 1 2 4 | 2.1118 | 42.79 | 2 | 116.3 | 7.1 | 34.5 | 14.5 |
| −1 3 1 | 2.1116 | 42.79 | 2 | 44.8 | 1.1 | 31.6 | 12.1 |
| 0 1 −4 | 2.0937 | 43.17 | 2 | 191.5 | 18.9 | 7.8 | 0.7 |
| 0 3 −1 | 2.0916 | 43.22 | 2 | 74.2 | 2.8 | 30.2 | 10.9 |
| 1 −3 0 | 2.0907 | 43.24 | 2 | 35.1 | 0.6 | 17.3 | 3.6 |
| 0 3 3 | 2.0734 | 43.62 | 2 | 26.3 | 0.3 | 17.3 | 3.5 |
| −2 2 1 | 2.0649 | 43.81 | 2 | 23.0 | 0.3 | 21.5 | 5.4 |
| 2 2 0 | 2.0620 | 43.87 | 2 | 142.2 | 10.1 | 20.5 | 4.9 |
| 1 3 0 | 2.0610 | 43.89 | 2 | 27.5 | 0.4 | 18.2 | 3.8 |
| 1 0 −4 | 2.0570 | 43.98 | 2 | 22.8 | 0.3 | 22.6 | 6.0 |
| 2 −2 1 | 2.0394 | 44.38 | 2 | 142.1 | 9.8 | 40.9 | 19.1 |
| 2 1 −2 | 2.0053 | 45.18 | 2 | 62.7 | 1.8 | 24.2 | 6.5 |
| 2 −1 3 | 1.9964 | 45.39 | 2 | 36.6 | 0.6 | 32.1 | 11.3 |
| 0 1 5 | 1.9443 | 46.68 | 2 | 15.4 | 0.1 | 20.1 | 4.2 |
| −1 2 4 | 1.9438 | 46.69 | 2 | 150.4 | 9.8 | 33.9 | 12.0 |
| 2 2 −1 | 1.9185 | 47.35 | 2 | 146.1 | 8.9 | 32.8 | 11.0 |
| 2 1 4 | 1.9159 | 47.41 | 2 | 117.5 | 5.8 | 13.0 | 1.7 |
| 1 3 −1 | 1.9125 | 47.50 | 2 | 131.8 | 7.2 | 17.0 | 2.9 |
| 1 1 5 | 1.9122 | 47.51 | 2 | 136.9 | 7.8 | 21.5 | 4.7 |
| −2 1 3 | 1.9045 | 47.71 | 2 | 125.9 | 6.5 | 24.4 | 6.0 |
| 2 −2 2 | 1.9009 | 47.81 | 2 | 154.5 | 9.8 | 19.3 | 3.8 |
| 0 0 5 | 1.8961 | 47.94 | 2 | 30.9 | 0.4 | 30.8 | 9.5 |
| 1 2 −3 | 1.8740 | 48.54 | 2 | 62.8 | 1.6 | 24.2 | 5.7 |
| 1 0 5 | 1.8699 | 48.65 | 2 | 95.9 | 3.6 | 6.4 | 0.4 |
| 0 2 5 | 1.8426 | 49.42 | 2 | 67.9 | 1.8 | 35.6 | 12.0 |
| 1 −3 2 | 1.8120 | 50.31 | 2 | 151.1 | 8.3 | 27.9 | 7.2 |
| 1 3 4 | 1.8077 | 50.44 | 2 | 120.6 | 5.3 | 10.1 | 0.9 |
| 2 2 4 | 1.7911 | 50.94 | 2 | 108.6 | 4.2 | 27.9 | 7.0 |
| −2 2 3 | 1.7743 | 51.46 | 2 | 55.4 | 1.1 | 20.7 | 3.8 |
| 0 2 −4 | 1.7627 | 51.83 | 2 | 66.2 | 1.5 | 53.1 | 24.8 |
| 2 1 −3 | 1.7606 | 51.89 | 2 | 160.8 | 8.8 | 47.6 | 19.9 |
| 2 −1 4 | 1.7551 | 52.07 | 2 | 97.7 | 3.2 | 33.1 | 9.6 |
| 2 3 2 | 1.7514 | 52.18 | 2 | 125.8 | 5.3 | 19.9 | 3.5 |
| −1 1 5 | 1.7478 | 52.30 | 2 | 75.7 | 1.9 | 31.5 | 8.6 |
| 1 3 −2 | 1.7313 | 52.84 | 2 | 63.5 | 1.3 | 39.2 | 13.1 |
| −2 3 1 | 1.7297 | 52.89 | 2 | 128.6 | 5.4 | 22.8 | 4.4 |
| 3 1 1 | 1.7267 | 52.99 | 2 | 30.0 | 0.3 | 26.3 | 5.9 |
| 0 4 2 | 1.7235 | 53.10 | 2 | 51.8 | 0.9 | 24.4 | 5.0 |
| 3 −1 0 | 1.7112 | 53.51 | 2 | 36.5 | 0.4 | 31.1 | 8.1 |
| 1 0 −5 | 1.7098 | 53.55 | 2 | 143.9 | 6.6 | 17.4 | 2.5 |
| −1 3 4 | 1.7044 | 53.74 | 2 | 87.2 | 2.4 | 43.1 | 15.4 |
| 0 4 0 | 1.6932 | 54.12 | 2 | 17.1 | 0.1 | 20.6 | 3.5 |
| 0 4 3 | 1.6576 | 55.38 | 2 | 113.5 | 3.8 | 38.1 | 11.5 |
| 2 0 5 | 1.6538 | 55.52 | 2 | 103.0 | 3.1 | 34.0 | 9.1 |
| 1 4 1 | 1.6522 | 55.58 | 2 | 62.3 | 1.1 | 49.7 | 19.4 |
| 3 −1 2 | 1.6517 | 55.60 | 2 | 42.4 | 0.5 | 40.4 | 12.8 |
| −1 4 1 | 1.6469 | 55.77 | 2 | 110.7 | 3.5 | 18.3 | 2.6 |
| 3 0 3 | 1.6380 | 56.10 | 2 | 106.0 | 3.2 | 48.4 | 18.2 |
| 1 3 5 | 1.6237 | 56.64 | 2 | 32.5 | 0.3 | 56.7 | 24.5 |
| 1 −4 0 | 1.6216 | 56.72 | 2 | 50.7 | 0.7 | 66.9 | 34.0 |
| 3 1 −1 | 1.6155 | 56.96 | 2 | 37.5 | 0.4 | 36.3 | 9.9 |
| 1 4 0 | 1.6031 | 57.44 | 2 | 53.6 | 0.8 | 26.5 | 5.2 |
| 3 2 2 | 1.5823 | 58.26 | 2 | 119.6 | 3.7 | 63.5 | 29.4 |
| 0 0 6 | 1.5801 | 58.35 | 2 | 77.4 | 1.6 | 62.0 | 28.0 |
| 3 0 −2 | 1.5788 | 58.41 | 2 | 58.6 | 0.9 | 37.5 | 10.2 |
| 1 0 6 | 1.5757 | 58.53 | 2 | 82.6 | 1.8 | 24.4 | 4.3 |
| −2 3 3 | 1.5749 | 58.57 | 2 | 27.2 | 0.2 | 23.3 | 3.9 |
| 1 2 6 | 1.5671 | 58.89 | 2 | 27.5 | 0.2 | 41.0 | 12.1 |
| 2 2 −3 | 1.5590 | 59.22 | 2 | 44.7 | 0.5 | 27.8 | 5.5 |
| 0 4 4 | 1.5551 | 59.38 | 2 | 50.6 | 0.6 | 30.0 | 6.4 |
| 1 −4 1 | 1.5539 | 59.43 | 2 | 10.4 | 0.0 | 26.8 | 5.1 |
| 2 −2 4 | 1.5501 | 59.59 | 2 | 83.2 | 1.7 | 41.6 | 12.2 |
| −3 2 1 | 1.5478 | 59.69 | 2 | 102.0 | 2.6 | 63.2 | 28.1 |
| −1 3 5 | 1.5272 | 60.58 | 2 | 36.4 | 0.3 | 32.4 | 7.2 |
| 1 −2 5 | 1.5045 | 61.59 | 2 | 110.3 | 2.8 | 28.7 | 5.5 |
| 0 4 −2 | 1.4908 | 62.22 | 2 | 144.1 | 4.7 | 32.5 | 7.0 |
| 3 2 −1 | 1.4760 | 62.92 | 2 | 68.6 | 1.0 | 34.9 | 7.9 |
| 0 3 −4 | 1.4757 | 62.93 | 2 | 34.4 | 0.3 | 51.3 | 17.1 |
| −2 1 5 | 1.4713 | 63.14 | 2 | 22.8 | 0.1 | 23.8 | 3.7 |
| 0 1 −6 | 1.4668 | 63.36 | 2 | 58.0 | 0.7 | 23.5 | 3.6 |
| 1 −1 6 | 1.4650 | 63.45 | 2 | 97.1 | 2.0 | 24.2 | 3.8 |
| 2 4 2 | 1.4639 | 63.50 | 2 | 41.0 | 0.4 | 34.4 | 7.6 |
| 0 3 6 | 1.4598 | 63.70 | 2 | 54.2 | 0.6 | 23.5 | 3.5 |
| 1 0 −6 | 1.4586 | 63.76 | 2 | 9.4 | 0.0 | 29.2 | 5.4 |
| −1 2 6 | 1.4585 | 63.76 | 2 | 87.3 | 1.6 | 32.1 | 6.6 |
| 2 4 1 | 1.4543 | 63.97 | 2 | 45.5 | 0.4 | 23.4 | 3.5 |
| 2 0 6 | 1.4482 | 64.27 | 2 | 46.4 | 0.5 | 23.4 | 3.5 |
| 2 4 3 | 1.4393 | 64.72 | 2 | 93.6 | 1.8 | 46.8 | 13.7 |
| 2 2 6 | 1.4382 | 64.77 | 2 | 75.0 | 1.2 | 31.5 | 6.2 |
| −2 2 5 | 1.4289 | 65.24 | 2 | 92.6 | 1.7 | 36.0 | 8.0 |
| 1 4 5 | 1.4176 | 65.83 | 2 | 32.4 | 0.2 | 38.3 | 9.0 |
| 3 1 5 | 1.4047 | 66.51 | 2 | 56.3 | 0.6 | 32.1 | 6.2 |
| −3 2 3 | 1.3979 | 66.88 | 2 | 74.2 | 1.1 | 32.8 | 6.4 |
| 3 −3 1 | 1.3803 | 67.84 | 2 | 34.0 | 0.2 | 24.4 | 3.5 |
| 3 3 0 | 1.3746 | 68.16 | 2 | 42.7 | 0.3 | 42.3 | 10.4 |
| −2 4 3 | 1.3706 | 68.39 | 2 | 78.6 | 1.1 | 35.2 | 7.2 |
| 1 1 −6 | 1.3666 | 68.62 | 2 | 55.0 | 0.6 | 26.2 | 4.0 |
| −1 4 5 | 1.3548 | 69.30 | 2 | 92.8 | 1.5 | 28.5 | 4.6 |

### Limits

As a test, six supercells were drawn from the harmonic phonons' own distribution of displacements, with zero-point motion. This is the rms force that the harmonic constants miss in them, as a share of the whole, at the first of 100, 300 and 600 K where it passes 40%. The test's supercell is smaller than the phonons', and has harmonic constants of its own. A large share need not shift an element's mean frequency much.

| T (K) | All atoms of S11 | O | Ti | Mn | Se |
| --- | --- | --- | --- | --- | --- |
| 600 | 36% | 32% | 36% | 44% | 35% |

Texture, absorption, anomalous scattering and diffuse scattering are left out. The neutron pattern is the nuclei's alone, with no magnetic lines. For Mn in S11 44% of the rms force isn't harmonic at 600 K, so that element's motion is rough from there. No separate long-range electric term is added to the phonons, so the splitting of longitudinal from transverse optical modes is missing at Γ and rough near it. Fluorescence from Mn would raise the background at this wavelength (copper Kα₁).

## Local structure and the atoms' vibrations of polymorph S11

The phonons here are calculated in the learned interatomic potential that was used for the structure search.

Total scattering and X-ray absorption fine structure see distances between atoms, blurred by vibration. Neighbours tend to move together, so the blur is less than their separate motions would give. For two atoms joined by the unit vector d, the mean square relative displacement is σ² = d·U₁·d + d·U₂·d − 2⟨(d·u₁)(d·u₂)⟩, where U is an atom's own mean square displacement and the last term is summed over all the phonons with their phases.

### Polymorph S11

The phonons are the learned potential's, from a supercell of 2124 atoms and a mesh of 12×10×8 wave vectors. Distances are those of its static structure, with no thermal expansion.

#### Near contacts

Each row is a set of contacts that symmetry makes equal, in the first shell of its two elements. Two elements are listed if their shortest distance is within 1.25 times the larger of their nearest-neighbour distances. A shell ends at the widest gap in their distances that begins within 1.35 times the shortest. σ² is in Å². The last column is the share of the two atoms' separate motion at 300 K that their moving together removes.

| Pair | Length (Å) | In the primitive cell | σ² at 20 K | σ² at 100 K | σ² at 200 K | σ² at 300 K | σ² at 450 K | σ² at 600 K | Correlation |
| --- | --- | --- | --- | --- | --- | --- | --- | --- | --- |
| Ti–O | 1.844 | 1 | 0.0025 | 0.0026 | 0.0028 | 0.0032 | 0.0040 | 0.0050 | 80% |
| Ti–O | 1.851 | 1 | 0.0025 | 0.0026 | 0.0029 | 0.0033 | 0.0042 | 0.0052 | 80% |
| Ti–O | 1.868 | 1 | 0.0027 | 0.0028 | 0.0032 | 0.0037 | 0.0048 | 0.0060 | 78% |
| Ti–O | 1.880 | 1 | 0.0028 | 0.0029 | 0.0032 | 0.0038 | 0.0050 | 0.0062 | 77% |
| Ti–O | 1.909 | 1 | 0.0029 | 0.0030 | 0.0034 | 0.0041 | 0.0054 | 0.0067 | 72% |
| Ti–O | 1.920 | 1 | 0.0030 | 0.0031 | 0.0036 | 0.0044 | 0.0058 | 0.0073 | 70% |
| Ti–O | 1.953 | 1 | 0.0031 | 0.0033 | 0.0038 | 0.0047 | 0.0062 | 0.0078 | 70% |
| Ti–O | 1.967 | 1 | 0.0032 | 0.0034 | 0.0040 | 0.0050 | 0.0066 | 0.0084 | 68% |
| Mn–O | 2.024 | 1 | 0.0029 | 0.0030 | 0.0036 | 0.0045 | 0.0059 | 0.0075 | 75% |
| Mn–O | 2.039 | 1 | 0.0030 | 0.0032 | 0.0039 | 0.0049 | 0.0065 | 0.0083 | 73% |
| Mn–O | 2.081 | 1 | 0.0033 | 0.0036 | 0.0045 | 0.0058 | 0.0079 | 0.0101 | 68% |
| Mn–O | 2.084 | 1 | 0.0033 | 0.0036 | 0.0046 | 0.0059 | 0.0081 | 0.0103 | 67% |
| Ti–Se | 2.648 | 1 | 0.0027 | 0.0032 | 0.0047 | 0.0065 | 0.0094 | 0.0124 | 64% |
| Ti–Se | 2.672 | 1 | 0.0028 | 0.0034 | 0.0051 | 0.0072 | 0.0104 | 0.0137 | 62% |
| Ti–Se | 2.784 | 1 | 0.0031 | 0.0043 | 0.0070 | 0.0100 | 0.0146 | 0.0193 | 53% |
| Ti–Se | 2.833 | 1 | 0.0035 | 0.0054 | 0.0091 | 0.0131 | 0.0193 | 0.0255 | 45% |
| Mn–Se | 2.519 | 1 | 0.0023 | 0.0026 | 0.0037 | 0.0050 | 0.0072 | 0.0095 | 77% |
| Mn–Se | 2.532 | 1 | 0.0024 | 0.0027 | 0.0039 | 0.0053 | 0.0077 | 0.0101 | 75% |
| Mn–Se | 2.589 | 1 | 0.0028 | 0.0033 | 0.0049 | 0.0069 | 0.0100 | 0.0131 | 81% |
| Mn–Se | 2.660 | 1 | 0.0032 | 0.0041 | 0.0066 | 0.0094 | 0.0137 | 0.0181 | 59% |
| Mn–Se | 2.665 | 1 | 0.0032 | 0.0041 | 0.0065 | 0.0093 | 0.0136 | 0.0180 | 67% |
| Mn–Se | 2.674 | 1 | 0.0031 | 0.0039 | 0.0062 | 0.0088 | 0.0128 | 0.0170 | 71% |
| Mn–Se | 2.684 | 1 | 0.0034 | 0.0044 | 0.0071 | 0.0102 | 0.0150 | 0.0198 | 72% |
| Mn–Se | 2.685 | 1 | 0.0034 | 0.0045 | 0.0074 | 0.0106 | 0.0155 | 0.0206 | 72% |
| Mn–Se | 2.695 | 1 | 0.0034 | 0.0046 | 0.0075 | 0.0107 | 0.0157 | 0.0208 | 52% |
| Mn–Se | 2.708 | 1 | 0.0032 | 0.0043 | 0.0069 | 0.0098 | 0.0143 | 0.0189 | 70% |
| Mn–Se | 2.714 | 1 | 0.0032 | 0.0044 | 0.0071 | 0.0102 | 0.0150 | 0.0198 | 59% |
| Mn–Se | 2.719 | 1 | 0.0033 | 0.0044 | 0.0072 | 0.0102 | 0.0150 | 0.0198 | 57% |
| Mn–Se | 2.738 | 1 | 0.0036 | 0.0049 | 0.0080 | 0.0116 | 0.0170 | 0.0225 | 50% |
| Mn–Se | 2.761 | 1 | 0.0037 | 0.0052 | 0.0088 | 0.0127 | 0.0187 | 0.0247 | 46% |
| Mn–Se | 2.845 | 1 | 0.0044 | 0.0074 | 0.0131 | 0.0191 | 0.0284 | 0.0376 | 40% |
| Se–Se | 2.341 | 1 | 0.0016 | 0.0017 | 0.0022 | 0.0029 | 0.0040 | 0.0053 | 89% |
| Se–Se | 2.343 | 1 | 0.0016 | 0.0017 | 0.0022 | 0.0029 | 0.0041 | 0.0053 | 89% |
| Se–Se | 2.376 | 1 | 0.0016 | 0.0016 | 0.0021 | 0.0027 | 0.0038 | 0.0049 | 92% |
| Se–Se | 2.440 | 1 | 0.0020 | 0.0022 | 0.0032 | 0.0044 | 0.0063 | 0.0083 | 87% |

Where a shell is narrow, a measurement sees its thermal σ² and the static variance of its lengths added together. By kind, and split at any gap of over 0.2 Å, these are:

| Pair | Contacts in the primitive cell | Mean length (Å) | Static variance (Å²) | Thermal σ² at 20 K (Å²) | At 300 K | Range of lengths (Å) | Range of σ² at 300 K |
| --- | --- | --- | --- | --- | --- | --- | --- |
| Ti–O | 8 | 1.899 | 0.0018 | 0.0028 | 0.0040 | 1.844 to 1.967 | 0.0032 to 0.0050 |
| Mn–O | 4 | 2.057 | 0.0007 | 0.0031 | 0.0052 | 2.024 to 2.084 | 0.0045 to 0.0059 |
| Ti–Se | 4 | 2.734 | 0.0059 | 0.0030 | 0.0092 | 2.648 to 2.833 | 0.0065 to 0.0131 |
| Mn–Se | 15 | 2.679 | 0.0065 | 0.0032 | 0.0100 | 2.519 to 2.845 | 0.0050 to 0.0191 |
| Se–Se | 4 | 2.375 | 0.0016 | 0.0017 | 0.0032 | 2.341 to 2.440 | 0.0027 to 0.0044 |

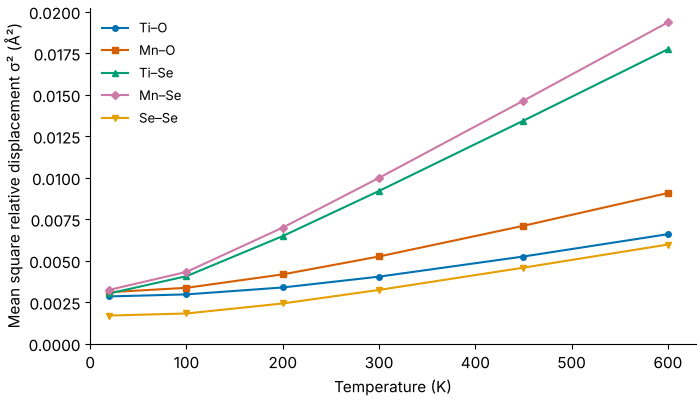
The mean σ² of each kind of near contact in S11. A stiff bond has a small value that rises slowly.

#### Pair distribution

Every pair within 13.5 Å adds a Gaussian of variance σ² at its distance. With ρᵢⱼ(r) the pairs of two elements per Å and per atom, each counted from both of its atoms, ρ the atoms per Å³ and w an element's weight, G(r) = Σ wᵢ·wⱼ·ρᵢⱼ(r)/(⟨w⟩²·r) − 4πr·ρ. Here ρ = 1/19.417. For X-rays w is taken as the atomic number, and for neutrons it is the natural element's scattering length in pymatgen's table. That length is negative for Mn and Ti, whose pairs with the other elements give negative peaks. At 300 K, in 1/Å²:

| r (Å) | X-rays | neutrons |
| --- | --- | --- |
| 1.20 | −0.78 | −0.78 |
| 1.30 | −0.84 | −0.84 |
| 1.40 | −0.91 | −0.91 |
| 1.50 | −0.97 | −0.97 |
| 1.60 | −1.04 | −1.04 |
| 1.70 | −1.09 | −1.18 |
| 1.80 | −0.82 | −3.01 |
| 1.90 | −0.50 | −5.11 |
| 2.00 | −0.74 | −4.22 |
| 2.10 | −1.04 | −3.00 |
| 2.20 | −1.32 | −1.62 |
| 2.30 | −0.20 | 1.82 |
| 2.40 | 0.44 | 3.06 |
| 2.50 | 0.13 | −1.42 |
| 2.60 | 1.09 | −5.67 |
| 2.70 | 1.54 | −6.79 |
| 2.80 | 0.60 | −3.79 |
| 2.90 | −0.47 | −0.79 |
| 3.00 | −1.00 | 0.87 |
| 3.10 | −0.80 | 2.13 |
| 3.20 | −0.68 | 2.42 |
| 3.30 | −0.52 | 3.31 |
| 3.40 | −0.18 | 4.29 |
| 3.50 | 0.17 | 4.40 |
| 3.60 | 0.63 | 4.01 |
| 3.70 | 0.96 | 2.86 |
| 3.80 | 0.97 | 1.73 |
| 3.90 | 1.10 | 1.02 |
| 4.00 | 1.33 | 0.75 |
| 4.10 | 1.24 | 1.01 |
| 4.20 | 0.69 | 0.56 |
| 4.30 | 0.08 | −0.71 |
| 4.40 | −0.19 | −2.07 |
| 4.50 | −0.15 | −3.44 |
| 4.60 | −0.33 | −4.26 |
| 4.70 | −0.57 | −3.54 |
| 4.80 | −0.53 | −2.39 |
| 4.90 | −0.51 | −1.70 |
| 5.00 | −0.66 | −1.68 |
| 5.10 | −0.61 | −1.56 |
| 5.20 | −0.18 | 0.09 |
| 5.30 | 0.21 | 2.51 |
| 5.40 | −0.14 | 3.15 |
| 5.50 | −0.79 | 2.13 |
| 5.60 | −1.08 | 0.78 |
| 5.70 | −0.86 | −0.21 |
| 5.80 | −0.30 | −0.52 |
| 5.90 | 0.21 | −0.62 |
| 6.00 | 0.32 | −0.84 |
| 6.10 | 0.10 | −0.71 |
| 6.20 | −0.09 | −0.14 |
| 6.30 | 0.07 | 0.39 |
| 6.40 | 0.50 | 1.01 |
| 6.50 | 0.79 | 1.82 |
| 6.60 | 0.65 | 2.57 |
| 6.70 | 0.40 | 3.02 |
| 6.80 | 0.50 | 3.37 |
| 6.90 | 0.82 | 3.38 |
| 7.00 | 0.92 | 2.31 |
| 7.10 | 0.65 | 0.50 |
| 7.20 | 0.32 | −1.14 |
| 7.30 | 0.06 | −2.37 |
| 7.40 | −0.21 | −3.13 |
| 7.50 | −0.37 | −3.36 |
| 7.60 | −0.40 | −3.31 |
| 7.70 | −0.42 | −3.10 |
| 7.80 | −0.39 | −2.65 |
| 7.90 | −0.27 | −2.18 |
| 8.00 | −0.25 | −1.79 |

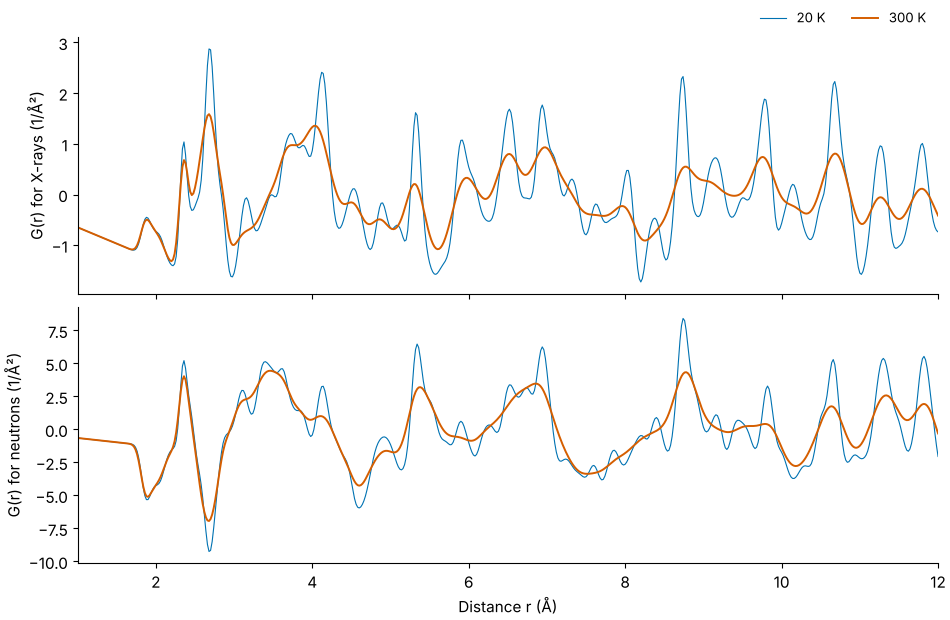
The reduced pair distribution function of S11 at 20 and 300 K, weighted for X-rays and for neutrons. The peaks' widths come from harmonic vibration alone, with no instrument's blur.

#### Kinetic energies and isotopes

An atom's kinetic energy K is half of its share of every mode's energy, and its mean force constant is its mass times its mean square angular frequency. K exceeds the classical 3kT/2 by an amount that, when hot, goes as the force constant over the mass, so among one element's sites the stiffest draws the heavy isotopes most. Modes too soft to count elsewhere are given their classical energy here. For a nominal isotope one unit heavier than the element's mean mass m, whether or not it has one, ln β = (K/kT − 3/2)/(m + 1), to first order in the mass. For the first site below at 300 K that is (53.422/25.852 − 1.5)/(16.00 + 1) = 33.32×10⁻³. Between two phases at equilibrium the difference of their 1000 ln β is the vibrational part of the fractionation, per thousand. In the heaviest elements the nucleus's size matters more.

| Element | Atoms | Nearest neighbour (Å) | K at 20 K (meV) | K at 300 K | K at 600 K | Force constant (N/m) | 1000 ln β at 300 K | At 600 K |
| --- | --- | --- | --- | --- | --- | --- | --- | --- |
| O | 1 | 1.880 | 39.847 | 53.422 | 85.512 | 208 | 33.32 | 9.05 |
| O | 1 | 1.868 | 39.938 | 53.473 | 85.544 | 209 | 33.44 | 9.09 |
| O | 1 | 1.844 | 40.337 | 53.676 | 85.668 | 213 | 33.90 | 9.23 |
| O | 1 | 1.851 | 40.188 | 53.575 | 85.606 | 211 | 33.67 | 9.16 |
| Ti | 1 | 1.844 | 27.851 | 46.886 | 81.868 | 335 | 6.42 | 1.71 |
| Ti | 1 | 1.851 | 27.848 | 46.953 | 81.909 | 338 | 6.47 | 1.72 |
| Mn | 1 | 2.084 | 13.298 | 40.562 | 78.461 | 79 | 1.23 | 0.31 |
| Mn | 1 | 2.024 | 14.929 | 41.189 | 78.787 | 108 | 1.67 | 0.43 |
| Mn | 1 | 2.039 | 14.186 | 40.958 | 78.668 | 98 | 1.51 | 0.38 |
| Mn | 1 | 2.081 | 13.383 | 40.592 | 78.476 | 81 | 1.25 | 0.32 |
| Se | 1 | 2.376 | 12.793 | 40.613 | 78.488 | 117 | 0.89 | 0.23 |
| Se | 1 | 2.341 | 12.643 | 40.508 | 78.432 | 110 | 0.84 | 0.21 |
| Se | 1 | 2.519 | 12.819 | 40.395 | 78.374 | 103 | 0.78 | 0.20 |
| Se | 1 | 2.532 | 13.021 | 40.443 | 78.398 | 106 | 0.81 | 0.20 |
| Se | 1 | 2.341 | 14.191 | 40.940 | 78.653 | 138 | 1.05 | 0.27 |
| Se | 1 | 2.343 | 12.640 | 40.502 | 78.430 | 110 | 0.83 | 0.21 |
| Se | 1 | 2.343 | 14.432 | 40.988 | 78.677 | 141 | 1.07 | 0.27 |
| Se | 1 | 2.376 | 12.527 | 40.534 | 78.448 | 112 | 0.85 | 0.22 |

### Limits

As a test, six supercells were drawn from the harmonic phonons' own distribution of displacements, with zero-point motion. This is the rms force that the harmonic constants miss in them, as a share of the whole, at the first of 100, 300 and 600 K where it passes 40%. The test's supercell is smaller than the phonons', and has harmonic constants of its own. A large share need not shift an element's mean frequency much.

| T (K) | All atoms of S11 | O | Ti | Mn | Se |
| --- | --- | --- | --- | --- | --- |
| 600 | 36% | 32% | 36% | 44% | 35% |

The motion is harmonic, so the peaks are symmetric. These values have no error bar of their own. The potential has no spins, so magnetic order, its heat capacity and its coupling to the lattice are left out. For Mn in S11 44% of the rms force isn't harmonic at 600 K, so that element's motion is rough from there. No separate long-range electric term is added to the phonons, so the splitting of longitudinal from transverse optical modes is missing at Γ and rough near it.
